# Simulated properties of Sn2B2OF8, polymorph S2

The nominal charges in Sn2B2OF8 are Sn +2, B +3, O -2 and F -1. A structure search gave the polymorphs and their orderings their names. “The learned potential” is the interatomic potential of that search. These logs supplement a report on the compound, whose other calculations supply the inputs that aren't derived here.

S2, an ordered state, as relaxed in r²SCAN+rVV10 with no U, in fractional coordinates:
P-1; a 4.686, b 6.453, c 11.453, α 86.0, β 87.0, γ 84.4
Sn 2i 0.562 0.770 0.370
Sn 2i 0.107 0.663 0.117
B 2i 0.053 0.331 0.349
B 2i 0.329 0.201 0.164
O 2i 0.142 0.352 0.226
F 2i 0.985 0.774 0.287
F 2i 0.509 0.682 0.195
F 2i 0.762 0.423 0.363
F 2i 0.176 0.053 0.115
F 2i 0.540 0.094 0.236
F 2i 0.222 0.443 0.417
F 2i 0.063 0.127 0.394
F 2i 0.466 0.314 0.070
Sn has 4 O/F at 2.14–2.57 Å; B has 4 O/F at 1.38–1.45 Å.
By those neighbours, the Sn polyhedra share corners with one another and form chains; the B polyhedra share corners with one another and form isolated groups. All the bonds between cations and anions together form sheets.

A calculation below may use another cell or other axes, or relax the structure again.

## Thermal expansion and heat capacity of polymorph S2

The phonons here are calculated in the learned interatomic potential that was used for the structure search.

A harmonic crystal doesn't expand. A real one does because its frequencies change with strain, so that straining it can lower the phonons' free energy at the cost of some elastic energy. Two routes are taken. The first expands to first order about the static structure, which gives every direction. The second finds the least of the free energy over several volumes, which also gives the bulk modulus against temperature, but it keeps the static shape of the cell at each volume. Neither includes the change of frequency that the phonons' own amplitudes bring.

### Polymorph S2

The structure (P-1, 26 atoms) was taken from DFT and relaxed again in the learned potential, since phonons need a structure at rest in the forces that are used. Its volume went from 13.209 to 13.722 Å³ per atom, a change of 3.9%, and the furthest that an atom moved within the cell was 0.086 Å. The conventional cell is then a = 4.791, b = 6.497 and c = 11.613 Å, with α = 84.9°, β = 86.6° and γ = 82.8°.

The force constants come from moving each of the 26 atoms of the primitive cell by ±0.02 Å along three axes, in a supercell of 2782 atoms. On a mesh of 12×10×6 wave vectors, which avoids Γ, the frequencies reach 37.41 THz and average 12.19 THz. As interpolated, the lowest is imaginary, at 0.29i THz, and the 0.02% of the modes that are imaginary or under 0.1 THz are left out of every sum.



The mesh's modes are spread as follows, per atom of the crystal. Each mode is divided among the elements by their shares of its kinetic energy.

| Frequency (THz) | All | B | O | F | Sn |
| --- | --- | --- | --- | --- | --- |
| 0.00 to 1.25 | 0.1218 | 0.0046 | 0.0035 | 0.0404 | 0.0733 |
| 1.25 to 2.49 | 0.3060 | 0.0135 | 0.0065 | 0.1512 | 0.1348 |
| 2.49 to 3.74 | 0.3608 | 0.0127 | 0.0192 | 0.2298 | 0.0991 |
| 3.74 to 4.99 | 0.2401 | 0.0054 | 0.0103 | 0.1408 | 0.0835 |
| 4.99 to 6.24 | 0.1559 | 0.0046 | 0.0079 | 0.1284 | 0.0150 |
| 6.24 to 7.48 | 0.1222 | 0.0028 | 0.0032 | 0.1048 | 0.0115 |
| 7.48 to 8.73 | 0.0871 | 0.0006 | 0.0001 | 0.0683 | 0.0180 |
| 8.73 to 9.98 | 0.2925 | 0.0076 | 0.0010 | 0.2704 | 0.0135 |
| 9.98 to 11.22 | 0.0385 | 0.0002 | 0.0002 | 0.0364 | 0.0016 |
| 11.22 to 12.47 | 0.1247 | 0.0011 | 0.0181 | 0.1018 | 0.0037 |
| 12.47 to 13.72 | 0.1220 | 0.0039 | 0.0081 | 0.1048 | 0.0053 |
| 13.72 to 14.96 | 0.1634 | 0.0129 | 0.0042 | 0.1453 | 0.0009 |
| 14.96 to 16.21 | 0.0183 | 0.0015 | 0.0001 | 0.0166 | 0.0001 |
| 16.21 to 17.46 | 0.0769 | 0.0027 | 0.0263 | 0.0479 | 0.0001 |
| 17.46 to 18.71 | 0.0798 | 0.0132 | 0.0136 | 0.0529 | 0.0001 |
| 18.71 to 19.95 | 0.0740 | 0.0044 | 0.0186 | 0.0509 | 0.0001 |
| 21.20 to 22.45 | 0.0007 | 0.0000 | 0.0003 | 0.0004 | 0.0000 |
| 22.45 to 23.69 | 0.0762 | 0.0021 | 0.0298 | 0.0442 | 0.0001 |
| 23.69 to 24.94 | 0.0764 | 0.0186 | 0.0135 | 0.0442 | 0.0000 |
| 24.94 to 26.19 | 0.0005 | 0.0001 | 0.0001 | 0.0003 | 0.0000 |
| 27.44 to 28.68 | 0.0064 | 0.0051 | 0.0002 | 0.0011 | 0.0000 |
| 28.68 to 29.93 | 0.0568 | 0.0457 | 0.0012 | 0.0098 | 0.0001 |
| 29.93 to 31.18 | 0.0618 | 0.0488 | 0.0021 | 0.0108 | 0.0001 |
| 31.18 to 32.42 | 0.1924 | 0.1399 | 0.0282 | 0.0241 | 0.0002 |
| 32.42 to 33.67 | 0.0659 | 0.0476 | 0.0102 | 0.0081 | 0.0001 |
| 33.67 to 34.92 | 0.0286 | 0.0227 | 0.0015 | 0.0045 | 0.0000 |
| 34.92 to 36.16 | 0.0423 | 0.0334 | 0.0022 | 0.0067 | 0.0000 |
| 36.16 to 37.41 | 0.0073 | 0.0058 | 0.0004 | 0.0011 | 0.0000 |

#### Heat capacity and entropy

With x = hν/kT, a mode adds k·x²eˣ/(eˣ − 1)² to the heat capacity, k[x/(eˣ − 1) − ln(1 − e⁻ˣ)] to the entropy, and hν/2 + kT ln(1 − e⁻ˣ) to the free energy. These are averaged over the mesh, and given per atom. The mean square frequency is 254.95 THz², which corresponds to a Debye temperature of (h/k)·√(5⟨ν²⟩/3) = 989 K.

| T (K) | Free energy (meV) | Energy (meV) | Entropy (k) | Cv (k) | Cv (J/(g K)) |
| --- | --- | --- | --- | --- | --- |
| 0 | 75.63 | 75.63 | 0.0000 | 0.0000 | 0.0000 |
| 30 | 75.48 | 75.94 | 0.1750 | 0.3306 | 0.0837 |
| 40 | 75.28 | 76.29 | 0.2922 | 0.4893 | 0.1239 |
| 50 | 74.98 | 76.78 | 0.4171 | 0.6323 | 0.1601 |
| 75 | 73.74 | 78.47 | 0.7314 | 0.9248 | 0.2341 |
| 100 | 71.84 | 80.72 | 1.0305 | 1.1581 | 0.2931 |
| 125 | 69.31 | 83.43 | 1.3105 | 1.3541 | 0.3427 |
| 150 | 66.20 | 86.53 | 1.5726 | 1.5212 | 0.3850 |
| 200 | 58.38 | 93.69 | 2.0488 | 1.7904 | 0.4532 |
| 250 | 48.63 | 101.87 | 2.4716 | 1.9982 | 0.5058 |
| 300 | 37.14 | 110.85 | 2.8511 | 2.1637 | 0.5477 |
| 350 | 24.11 | 120.47 | 3.1950 | 2.2971 | 0.5814 |
| 400 | 9.66 | 130.61 | 3.5091 | 2.4051 | 0.6088 |
| 450 | −6.09 | 141.17 | 3.7976 | 2.4928 | 0.6310 |
| 500 | −23.04 | 152.07 | 4.0640 | 2.5644 | 0.6491 |
| 600 | −60.17 | 174.66 | 4.5417 | 2.6714 | 0.6762 |
| 700 | −101.14 | 198.01 | 4.9593 | 2.7452 | 0.6949 |
| 800 | −145.50 | 221.91 | 5.3295 | 2.7976 | 0.7081 |
| 900 | −192.88 | 246.19 | 5.6613 | 2.8358 | 0.7178 |
| 1000 | −242.98 | 270.75 | 5.9617 | 2.8643 | 0.7250 |

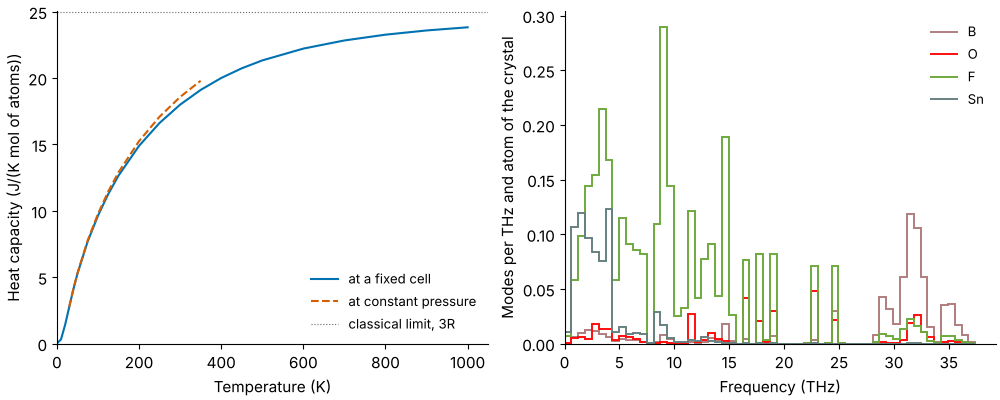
The lattice's heat capacity in S2 (left), and the density of the phonons from which it comes, divided among the elements by their shares of each mode's kinetic energy (right). The curve at constant pressure ends before the strain from warming passes 1.7% in the mean or 3% in one direction.

#### Stiffness

The cell was strained by ±0.6% in each of the six Voigt directions, with shears as engineering strains, and its atoms were relaxed each time. x, y and z are the Cartesian axes in which the conventional cell's unit vectors are a = (1.000, 0.000, 0.001), b = (0.125, 0.992, 0.001), c = (0.058, 0.082, 0.995). Stresses are in GPa, and positive in tension.

| Strain | xx | yy | zz | yz | xz | xy | Energy (meV/atom) | Largest shift (Å) |
| --- | --- | --- | --- | --- | --- | --- | --- | --- |
| +xx | 0.151 | 0.071 | 0.038 | −0.001 | 0.001 | −0.032 | 0.044 | 0.013 |
| −xx | −0.166 | −0.072 | −0.041 | 0.001 | 0.001 | 0.033 | 0.046 | 0.012 |
| +yy | 0.069 | 0.377 | 0.078 | −0.046 | 0.013 | −0.017 | 0.098 | 0.023 |
| −yy | −0.076 | −0.407 | −0.085 | 0.047 | −0.013 | 0.019 | 0.103 | 0.023 |
| +zz | 0.037 | 0.079 | 0.153 | −0.019 | 0.015 | 0.000 | 0.040 | 0.015 |
| −zz | −0.042 | −0.084 | −0.166 | 0.023 | −0.016 | 0.000 | 0.042 | 0.014 |
| +yz | −0.001 | −0.046 | −0.023 | 0.067 | −0.015 | −0.007 | 0.017 | 0.013 |
| −yz | 0.000 | 0.047 | 0.019 | −0.066 | 0.014 | 0.006 | 0.021 | 0.013 |
| +xz | 0.000 | 0.012 | 0.013 | −0.014 | 0.051 | −0.012 | 0.017 | 0.017 |
| −xz | −0.001 | −0.014 | −0.018 | 0.015 | −0.050 | 0.012 | 0.013 | 0.018 |
| +xy | −0.033 | −0.019 | 0.000 | −0.006 | −0.013 | 0.056 | 0.014 | 0.011 |
| −xy | 0.032 | 0.017 | 0.000 | 0.006 | 0.012 | −0.053 | 0.018 | 0.011 |

Each column of the stiffness is the difference between two such stresses over 0.012. So C₁₁ = (0.151 − (−0.166))/0.012 = 26.4 GPa. Making the matrix symmetric and giving it the relaxed structure's symmetry changes no entry by more than 0.1 GPa.

| C (GPa) | xx | yy | zz | yz | xz | xy |
| --- | --- | --- | --- | --- | --- | --- |
| xx | 26.4 | 12.0 | 6.6 | −0.1 | 0.0 | −5.4 |
| yy | 12.0 | 65.3 | 13.6 | −7.7 | 2.2 | −3.0 |
| zz | 6.6 | 13.6 | 26.6 | −3.5 | 2.6 | 0.0 |
| yz | −0.1 | −7.7 | −3.5 | 11.1 | −2.5 | −1.0 |
| xz | 0.0 | 2.2 | 2.6 | −2.5 | 8.4 | −2.1 |
| xy | −5.4 | −3.0 | 0.0 | −1.0 | −2.1 | 9.1 |

Its least eigenvalue is 4.8 GPa, so it resists every strain. Its inverse is the compliance S, and one over the sum of S's upper left nine entries is the static bulk modulus under even pressure, 14.8 GPa.

#### Grüneisen parameters

The force constants were calculated again in each of the twelve strained cells. A mode with eigenvector e and angular frequency ω then has γᵢ = −⟨e|∂D/∂εᵢ|e⟩/(2ω²) = −∂ln ω/∂εᵢ, where D is the dynamical matrix, and its volume parameter is the mean of γ along x, y and z. The optical modes at Γ are these. Modes within 0.005 THz share their mean. No separate long-range electric term is added to the phonons, so the splitting of longitudinal from transverse optical modes is missing at Γ and rough near it.

| Mode | THz | Mostly | γ xx | γ yy | γ zz | γ volume |
| --- | --- | --- | --- | --- | --- | --- |
| 4 | 0.96 | Sn 54% | 0.08 | 1.60 | 5.13 | 2.27 |
| 5 | 1.04 | Sn 60% | 1.59 | −0.24 | 4.58 | 1.98 |
| 6 | 1.47 | Sn 62% | 3.37 | 3.94 | 4.88 | 4.06 |
| 7 | 1.63 | F 51% | −0.62 | 9.77 | −1.57 | 2.52 |
| 8 | 1.74 | F 67% | −1.43 | 10.18 | −1.14 | 2.54 |
| 9 | 2.09 | Sn 49% | 0.98 | 4.57 | 0.35 | 1.97 |
| 10 | 2.16 | F 59% | 0.65 | 4.54 | 1.28 | 2.16 |
| 11 | 2.32 | F 79% | 0.68 | 3.39 | 1.62 | 1.90 |
| 12 | 2.36 | Sn 57% | 0.65 | 1.98 | 1.24 | 1.29 |
| 13 | 2.71 | F 56% | 0.13 | 0.52 | 0.94 | 0.53 |
| 14 | 2.72 | F 56% | 1.22 | 1.09 | 0.21 | 0.84 |
| 15 | 2.87 | F 70% | 1.63 | 0.54 | 1.95 | 1.38 |
| 16 | 2.89 | F 55% | 0.45 | 2.12 | 0.29 | 0.95 |
| 17 | 3.24 | F 62% | 0.18 | 2.40 | 0.43 | 1.00 |
| 18 | 3.42 | F 84% | 1.05 | 2.34 | 0.64 | 1.34 |
| 19 | 3.48 | Sn 64% | 0.03 | 0.95 | 0.97 | 0.65 |
| 20 | 3.57 | F 80% | 0.12 | 0.62 | 0.85 | 0.53 |
| 21 | 3.60 | F 75% | 0.53 | 2.82 | 0.64 | 1.33 |
| 22 | 3.71 | F 65% | 0.51 | 1.95 | 1.05 | 1.17 |
| 23 | 3.85 | F 54% | 0.03 | 1.53 | 0.49 | 0.69 |
| 24 | 3.89 | F 64% | 0.46 | 1.15 | 0.29 | 0.63 |
| 25 | 4.12 | F 54% | 1.19 | 0.83 | −0.23 | 0.60 |
| 26 | 4.35 | F 60% | 1.15 | 1.26 | 0.34 | 0.92 |
| 27 | 4.51 | F 68% | −0.60 | 0.05 | −0.61 | −0.39 |
| 28 | 4.69 | F 70% | −0.30 | 0.37 | −0.30 | −0.07 |
| 29 | 5.49 | F 74% | 0.36 | 0.26 | −0.32 | 0.10 |
| 30 | 5.62 | F 73% | 0.37 | 0.44 | −0.02 | 0.26 |
| 31 | 6.01 | F 92% | 0.49 | 1.84 | −0.04 | 0.76 |
| 32 | 6.05 | F 91% | 0.44 | 1.84 | 0.12 | 0.80 |
| 33 | 6.84 | F 88% | 0.67 | 1.18 | 0.01 | 0.62 |
| 34 | 6.88 | F 89% | 0.83 | 1.27 | 0.07 | 0.73 |
| 35 | 8.12 | F 72% | −0.21 | −0.05 | 0.10 | −0.05 |
| 36 | 8.15 | F 71% | −0.14 | −0.04 | 0.17 | 0.00 |
| 37 | 8.78 | F 95% | 0.44 | 0.30 | 0.15 | 0.30 |
| 38 | 8.88 | F 96% | 0.38 | 0.39 | 0.16 | 0.31 |
| 39 | 9.12 | F 91% | 0.19 | 0.40 | 0.09 | 0.23 |
| 40 | 9.29 | F 94% | 0.32 | 0.30 | 0.35 | 0.32 |
| 41 | 9.48 | F 93% | 0.36 | 0.40 | 0.08 | 0.28 |
| 42 | 9.51 | F 95% | 0.23 | 0.48 | 0.19 | 0.30 |
| 43 | 9.86 | F 92% | 0.70 | 0.19 | 0.02 | 0.30 |
| 44 | 9.87 | F 94% | 0.36 | 0.24 | 0.14 | 0.25 |
| 45 | 10.43 | F 96% | −0.56 | 0.37 | 0.12 | −0.03 |
| 46 | 10.49 | F 96% | −0.51 | 0.47 | 0.10 | 0.02 |
| 47 | 11.70 | F 75% | 0.02 | 0.38 | 0.11 | 0.17 |
| 48 | 11.71 | F 74% | 0.05 | 0.35 | 0.12 | 0.17 |
| 49 | 12.19 | F 91% | −0.63 | −0.07 | −0.12 | −0.28 |
| 50 | 13.17 | F 87% | −0.48 | 0.02 | 0.18 | −0.09 |
| 51 | 13.81 | F 84% | 0.03 | 0.02 | −0.05 | 0.00 |
| 52 | 13.81 | F 83% | 0.03 | 0.02 | −0.05 | 0.00 |
| 53 | 14.46 | F 88% | 0.34 | 0.13 | −0.01 | 0.15 |
| 54 | 14.55 | F 89% | 0.36 | 0.18 | 0.05 | 0.20 |
| 55 | 14.89 | F 92% | 0.02 | 0.35 | 0.04 | 0.14 |
| 56 | 14.95 | F 92% | 0.04 | 0.32 | 0.12 | 0.16 |
| 57 | 16.61 | F 61% | −0.01 | 0.26 | 0.11 | 0.12 |
| 58 | 16.65 | F 61% | 0.01 | 0.26 | 0.13 | 0.13 |
| 59 | 17.59 | F 66% | 0.04 | 0.04 | −0.03 | 0.02 |
| 60 | 17.71 | F 67% | 0.05 | 0.07 | −0.02 | 0.03 |
| 61 | 18.84 | F 68% | 0.26 | 0.15 | 0.00 | 0.14 |
| 62 | 18.86 | F 68% | 0.30 | 0.09 | 0.00 | 0.13 |
| 63 | 22.57 | F 58% | 0.05 | 0.17 | 0.09 | 0.10 |
| 64 | 22.60 | F 58% | 0.05 | 0.16 | 0.08 | 0.10 |
| 65 | 24.35 | F 58% | 0.26 | 0.19 | 0.05 | 0.17 |
| 66 | 24.61 | F 57% | 0.24 | 0.22 | 0.08 | 0.18 |
| 67 | 28.59 | B 80% | 0.31 | 0.26 | 0.13 | 0.23 |
| 68 | 28.96 | B 81% | 0.27 | 0.21 | 0.16 | 0.22 |
| 69 | 30.82 | B 78% | −0.07 | −0.34 | −0.14 | −0.18 |
| 70 | 30.92 | B 76% | −0.05 | −0.25 | −0.09 | −0.13 |
| 71 | 31.47 | B 80% | −0.01 | 0.16 | −0.10 | 0.01 |
| 72 | 31.57 | B 77% | 0.04 | 0.33 | 0.09 | 0.15 |
| 73 | 31.76 | B 59% | 0.10 | 0.32 | 0.16 | 0.19 |
| 74 | 32.13 | B 81% | 0.08 | 0.21 | 0.08 | 0.12 |
| 75 | 32.18 | B 76% | 0.11 | 0.33 | 0.11 | 0.18 |
| 76 | 33.47 | B 63% | 0.09 | 0.10 | 0.05 | 0.08 |
| 77 | 34.43 | B 80% | −0.09 | −0.17 | −0.01 | −0.09 |
| 78 | 35.39 | B 77% | −0.05 | −0.04 | 0.10 | 0.00 |

Over the whole mesh, with the branches numbered by frequency at each wave vector:

| Branch | Range (THz) | Mean γ | Its standard deviation | Heat capacity at 300 K (k) | Mostly |
| --- | --- | --- | --- | --- | --- |
| 1 | 0.29i to 1.09 | 3.01 | 3.01 | 0.982 | Sn 60% |
| 2 | 0.11i to 1.37 | 2.50 | 0.77 | 0.995 | Sn 59% |
| 3 | 0.33 to 1.44 | 2.56 | 0.70 | 0.997 | Sn 61% |
| 4 | 0.81 to 1.58 | 2.69 | 0.58 | 0.996 | Sn 58% |
| 5 | 0.97 to 1.74 | 2.43 | 0.49 | 0.995 | Sn 56% |
| 6 | 1.14 to 1.83 | 2.42 | 0.61 | 0.994 | Sn 53% |
| 7 | 1.59 to 2.01 | 2.37 | 0.45 | 0.993 | F 54% |
| 8 | 1.71 to 2.20 | 2.22 | 0.34 | 0.992 | F 58% |
| 9 | 1.97 to 2.31 | 1.85 | 0.22 | 0.990 | F 58% |
| 10 | 2.12 to 2.43 | 1.81 | 0.29 | 0.989 | F 56% |
| 11 | 2.25 to 2.57 | 1.58 | 0.28 | 0.988 | F 52% |
| 12 | 2.35 to 2.75 | 1.66 | 0.36 | 0.986 | F 55% |
| 13 | 2.58 to 2.93 | 0.84 | 0.28 | 0.984 | F 55% |
| 14 | 2.71 to 2.99 | 0.99 | 0.20 | 0.983 | F 57% |
| 15 | 2.82 to 3.16 | 0.92 | 0.19 | 0.981 | F 60% |
| 16 | 2.92 to 3.29 | 1.03 | 0.14 | 0.979 | F 65% |
| 17 | 3.18 to 3.41 | 1.25 | 0.19 | 0.977 | F 79% |
| 18 | 3.28 to 3.53 | 1.26 | 0.20 | 0.976 | F 76% |
| 19 | 3.32 to 3.66 | 1.17 | 0.19 | 0.974 | F 73% |
| 20 | 3.37 to 3.79 | 1.06 | 0.21 | 0.972 | F 63% |
| 21 | 3.53 to 3.95 | 0.71 | 0.23 | 0.970 | Sn 54% |
| 22 | 3.64 to 3.99 | 0.68 | 0.25 | 0.969 | Sn 56% |
| 23 | 3.72 to 4.14 | 0.84 | 0.20 | 0.967 | F 51% |
| 24 | 3.88 to 4.22 | 0.97 | 0.15 | 0.965 | F 58% |
| 25 | 4.12 to 4.41 | 1.02 | 0.20 | 0.962 | F 66% |
| 26 | 4.20 to 4.47 | 1.03 | 0.18 | 0.961 | F 68% |
| 27 | 4.54 to 5.34 | 0.21 | 0.21 | 0.949 | F 83% |
| 28 | 4.70 to 5.38 | 0.33 | 0.24 | 0.947 | F 85% |
| 29 | 5.38 to 5.67 | 0.18 | 0.12 | 0.937 | F 77% |
| 30 | 5.53 to 6.02 | 0.42 | 0.17 | 0.933 | F 79% |
| 31 | 6.01 to 6.32 | 0.57 | 0.12 | 0.922 | F 85% |
| 32 | 6.05 to 6.71 | 0.58 | 0.14 | 0.919 | F 82% |
| 33 | 6.77 to 7.04 | 0.62 | 0.06 | 0.905 | F 90% |
| 34 | 6.79 to 7.55 | 0.62 | 0.08 | 0.902 | F 87% |
| 35 | 8.12 to 8.50 | 0.17 | 0.09 | 0.863 | F 78% |
| 36 | 8.18 to 8.61 | 0.21 | 0.11 | 0.861 | F 77% |
| 37 | 8.66 to 8.87 | 0.32 | 0.03 | 0.851 | F 91% |
| 38 | 8.72 to 8.95 | 0.34 | 0.05 | 0.848 | F 92% |
| 39 | 8.82 to 9.13 | 0.29 | 0.03 | 0.845 | F 91% |
| 40 | 8.91 to 9.32 | 0.31 | 0.04 | 0.840 | F 91% |
| 41 | 9.08 to 9.49 | 0.28 | 0.04 | 0.836 | F 93% |
| 42 | 9.20 to 9.55 | 0.29 | 0.04 | 0.833 | F 93% |
| 43 | 9.56 to 10.00 | 0.22 | 0.04 | 0.822 | F 94% |
| 44 | 9.58 to 10.05 | 0.24 | 0.05 | 0.819 | F 94% |
| 45 | 10.45 to 11.45 | −0.03 | 0.08 | 0.776 | F 88% |
| 46 | 10.50 to 11.61 | 0.02 | 0.09 | 0.769 | F 85% |
| 47 | 11.59 to 11.97 | 0.04 | 0.10 | 0.752 | F 81% |
| 48 | 11.65 to 12.54 | 0.01 | 0.12 | 0.744 | F 82% |
| 49 | 12.25 to 13.13 | −0.13 | 0.06 | 0.719 | F 89% |
| 50 | 12.66 to 13.34 | −0.05 | 0.04 | 0.704 | F 88% |
| 51 | 13.49 to 13.94 | 0.03 | 0.02 | 0.684 | F 83% |
| 52 | 13.64 to 14.08 | 0.06 | 0.04 | 0.678 | F 83% |
| 53 | 14.30 to 14.52 | 0.13 | 0.02 | 0.654 | F 89% |
| 54 | 14.38 to 14.55 | 0.15 | 0.02 | 0.652 | F 89% |
| 55 | 14.77 to 15.07 | 0.16 | 0.02 | 0.637 | F 91% |
| 56 | 14.80 to 15.16 | 0.17 | 0.01 | 0.635 | F 91% |
| 57 | 16.61 to 16.79 | 0.12 | 0.01 | 0.569 | F 62% |
| 58 | 16.64 to 16.83 | 0.12 | 0.01 | 0.568 | F 62% |
| 59 | 17.53 to 17.67 | 0.02 | 0.01 | 0.538 | F 66% |
| 60 | 17.60 to 17.77 | 0.03 | 0.01 | 0.535 | F 67% |
| 61 | 18.68 to 18.88 | 0.12 | 0.01 | 0.495 | F 69% |
| 62 | 18.73 to 18.92 | 0.12 | 0.01 | 0.494 | F 69% |
| 63 | 22.44 to 22.58 | 0.09 | 0.01 | 0.374 | F 58% |
| 64 | 22.47 to 22.65 | 0.08 | 0.01 | 0.372 | F 58% |
| 65 | 24.30 to 24.64 | 0.15 | 0.02 | 0.319 | F 58% |
| 66 | 24.41 to 25.01 | 0.15 | 0.02 | 0.315 | F 58% |
| 67 | 28.56 to 29.49 | 0.24 | 0.00 | 0.212 | B 81% |
| 68 | 28.93 to 30.41 | 0.21 | 0.02 | 0.199 | B 80% |
| 69 | 30.75 to 31.25 | −0.07 | 0.04 | 0.175 | B 79% |
| 70 | 30.87 to 31.51 | −0.01 | 0.09 | 0.171 | B 75% |
| 71 | 31.35 to 31.71 | 0.09 | 0.06 | 0.166 | B 76% |
| 72 | 31.58 to 31.97 | 0.06 | 0.09 | 0.163 | B 73% |
| 73 | 31.76 to 32.14 | 0.14 | 0.10 | 0.159 | B 71% |
| 74 | 32.02 to 32.61 | 0.16 | 0.08 | 0.155 | B 69% |
| 75 | 32.19 to 33.31 | 0.09 | 0.09 | 0.150 | B 74% |
| 76 | 32.41 to 34.29 | 0.06 | 0.10 | 0.144 | B 72% |
| 77 | 34.33 to 36.20 | −0.04 | 0.03 | 0.118 | B 80% |
| 78 | 34.80 to 37.41 | −0.03 | 0.03 | 0.111 | B 79% |

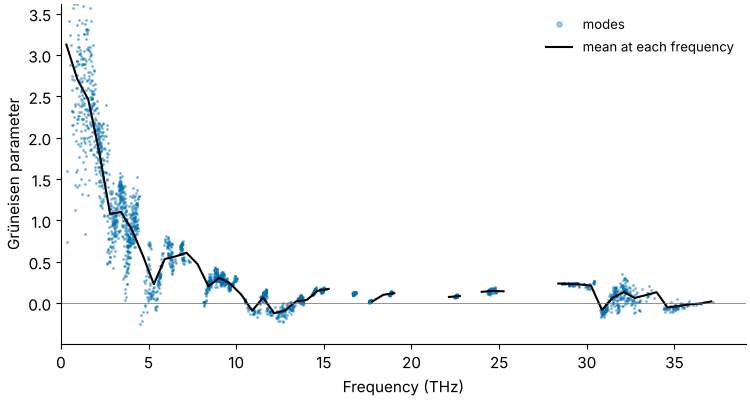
The volume Grüneisen parameters of 2,500 modes of S2 picked at random from the mesh, of which 12 lie outside the plot. A positive one softens as the crystal swells. Modes with a negative one hold 6.8% of the heat capacity at 300 K.

#### Expansion to first order

Warming at a fixed cell builds up a thermal pressure, positive in compression, whose slope with temperature is Σ c·γᵢ/V over the modes, where c is a mode's heat capacity. Letting the cell yield turns that into α = S·Σ c·γ/V. At 300 K, Cv = 2.1637 k per atom and V = 13.722 Å³ per atom, so Cv/V = 2.1770 MPa/K.

| Direction | γ, weighted by heat capacity | Thermal pressure's slope (MPa/K) | α (10⁻⁶/K) |
| --- | --- | --- | --- |
| xx | 0.695 | 1.513 | 52.93 |
| yy | 1.394 | 3.034 | 43.95 |
| zz | 0.406 | 0.884 | −1.97 |
| yz | −0.023 | −0.051 | 46.05 |
| xz | 0.147 | 0.320 | 58.54 |
| xy | 0.036 | 0.078 | 73.03 |

The first three add up to a volume coefficient of 94.9×10⁻⁶/K, and the shears are engineering strains. The tensor's principal values are −15.8, 11.8, 98.9×10⁻⁶/K. Zero-point motion alone swells the static cell by 0.88% in volume. The heat capacity at constant pressure adds T·V·α·C·α, which is 0.0697 k per atom at 300 K.

| T (K) | γ = αBV/Cv | α along a (10⁻⁶/K) | along b | along c | α volume | Volume over the static one (%) | Cp (J/(K mol of atoms)) |
| --- | --- | --- | --- | --- | --- | --- | --- |
| 30 | 1.722 | 21.96 | 19.77 | 4.45 | 38.65 | 0.928 | 2.758 |
| 40 | 1.510 | 27.99 | 26.66 | 5.24 | 50.17 | 0.973 | 4.089 |
| 50 | 1.370 | 32.73 | 31.76 | 5.62 | 58.83 | 1.028 | 5.294 |
| 75 | 1.153 | 40.57 | 39.68 | 5.75 | 72.41 | 1.193 | 7.772 |
| 100 | 1.016 | 44.97 | 44.11 | 5.65 | 79.91 | 1.385 | 9.765 |
| 125 | 0.919 | 47.58 | 46.90 | 5.64 | 84.52 | 1.591 | 11.449 |
| 150 | 0.848 | 49.24 | 48.79 | 5.68 | 87.57 | 1.806 | 12.894 |
| 200 | 0.751 | 51.18 | 51.08 | 5.80 | 91.31 | 2.254 | 15.244 |
| 250 | 0.689 | 52.27 | 52.36 | 5.90 | 93.49 | 2.717 | 17.083 |
| 300 | 0.646 | 52.98 | 53.15 | 5.98 | 94.91 | 3.188 | 18.569 |
| 350 | 0.615 | 53.47 | 53.66 | 6.04 | 95.90 | 3.665 | 19.788 |

Under 30 K the mesh is too coarse for the few modes that count. By 400 K the strain from warming has passed 1.7% in the mean or 3% in one direction, and a theory of first order gives no value.

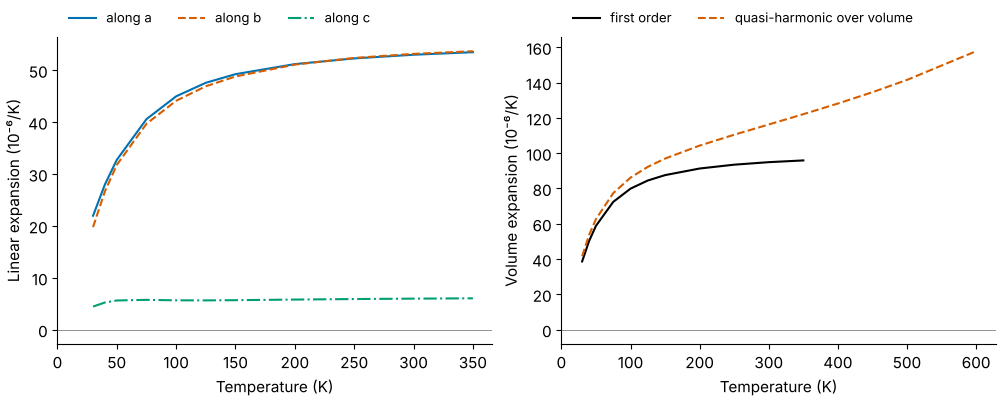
The coefficients of thermal expansion of S2, along the conventional cell's axes to first order (left) and of its volume (right). The first-order curves end before the strain from warming passes 1.7% in the mean or 3% in one direction. The quasi-harmonic curve ends where its least free energy leaves the volumes in the fit, or at 1,000 K.

#### The quasi-harmonic approximation over volume

At each of these volumes the cell's shape and the atoms were relaxed in the static potential, and the phonons were calculated again. Energies are in meV per atom, the static one being measured from the static minimum.

| Change (%) | Volume (Å³/atom) | Static energy | Static pressure (GPa) | Lowest mode (THz) | Mean (THz) | Phonons' free energy at 0 K | 300 K | 600 K | 900 K | In the fit |
| --- | --- | --- | --- | --- | --- | --- | --- | --- | --- | --- |
| −3.5 | 13.241 | 0.89 | 0.632 | 0.25i | 12.258 | 76.04 | 38.54 | −57.51 | −188.95 | yes |
| −2.0 | 13.447 | 0.27 | 0.331 | 0.26i | 12.233 | 75.89 | 38.11 | −58.31 | −190.12 | yes |
| −1.0 | 13.585 | 0.07 | 0.156 | 0.26i | 12.213 | 75.76 | 37.67 | −59.16 | −191.38 | yes |
| 0.0 | 13.722 | 0.00 | 0.000 | 0.29i | 12.191 | 75.63 | 37.15 | −60.16 | −192.88 | yes |
| 1.0 | 13.859 | 0.06 | −0.142 | 0.28i | 12.173 | 75.52 | 36.72 | −60.99 | −194.11 | yes |
| 2.0 | 13.996 | 0.24 | −0.269 | 0.30i | 12.159 | 75.43 | 36.41 | −61.56 | −194.95 | yes |
| 3.5 | 14.202 | 0.69 | −0.433 | 0.30i | 12.137 | 75.29 | 35.85 | −62.66 | −196.59 | yes |
| 5.0 | 14.408 | 1.34 | −0.571 | 0.33i | 12.115 | 75.16 | 35.25 | −63.82 | −198.31 | yes |
| 7.0 | 14.682 | 2.45 | −0.715 | 0.32i | 12.090 | 75.00 | 34.43 | −65.43 | −200.73 | yes |
| 9.5 | 15.025 | 4.13 | −0.849 | 0.34i | 12.069 | 74.87 | 33.81 | −66.62 | −202.50 | yes |

Modes that are imaginary or under 0.1 THz are left out of the sums, and take their entropy with them. So the fit uses the longest run of volumes round the static one in which a real lowest mode keeps a third of its frequency, the share that is left out changes by under 0.05%, the cell relaxed, and the results lie on smooth curves.

The static energy is fitted by a third-order Birch–Murnaghan curve, which gives the calculated pressures within 0.01 GPa, and the phonons' free energy by a parabola, which misses it at 300 K by at most 0.133 meV per atom. Their sum F is least at the equilibrium volume. There B = V·∂²F/∂V², α = (∂s/∂V)/B with s the entropy, and Cp = Cv + T·V·B·α².

| T (K) | Volume (Å³/atom) | B (GPa) | α volume (10⁻⁶/K) | The same to first order | Cp (J/(K mol of atoms)) |
| --- | --- | --- | --- | --- | --- |
| 0 | 13.8400 | 14.5 | 0.0 | 0.0 | 0.000 |
| 50 | 13.8618 | 14.2 | 62.6 | 58.8 | 5.323 |
| 75 | 13.8863 | 14.0 | 77.3 | 72.4 | 7.780 |
| 100 | 13.9149 | 13.7 | 86.1 | 79.9 | 9.750 |
| 125 | 13.9461 | 13.5 | 92.3 | 84.5 | 11.411 |
| 150 | 13.9791 | 13.2 | 96.9 | 87.6 | 12.835 |
| 200 | 14.0500 | 12.6 | 104.3 | 91.3 | 15.146 |
| 250 | 14.1254 | 12.1 | 110.5 | 93.5 | 16.953 |
| 300 | 14.2057 | 11.5 | 116.3 | 94.9 | 18.413 |
| 350 | 14.2908 | 10.9 | 122.1 | 95.9 | 19.612 |
| 400 | 14.3805 | 10.3 | 128.1 | none | 20.606 |
| 450 | 14.4750 | 9.7 | 134.5 | none | 21.438 |
| 500 | 14.5753 | 9.1 | 141.5 | none | 22.144 |
| 600 | 14.7948 | 8.0 | 157.8 | none | 23.286 |

By 700 K the least free energy has left the volumes in the fit, and no value is given.

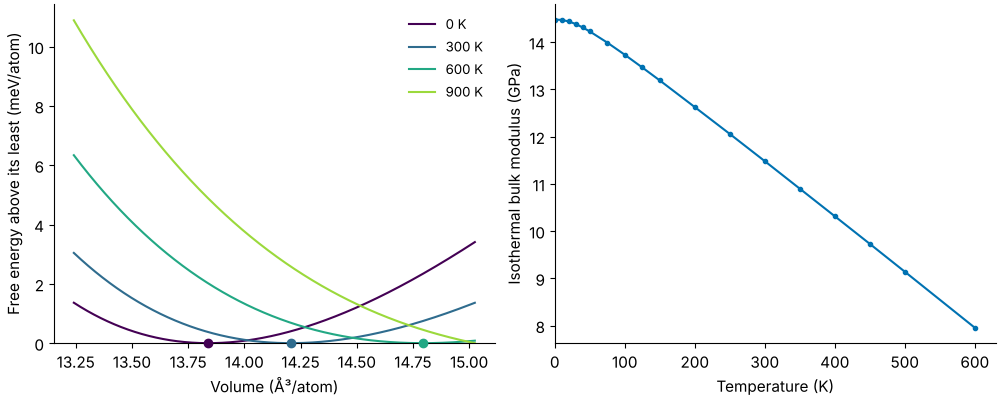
The fitted quasi-harmonic free energy of S2 against volume, each curve measured from its own lowest value, with a dot on each minimum that lies inside the range (left). The bulk modulus is the curvature at the minimum (right).

#### Error bars

The first-order calculation was repeated with a supercell of 1248 atoms, a mesh of 10×6×4 and strains of ±1.0%. Its lowest mode is 0.31i THz. At 300 K the two runs give the following.

| Run | α along a (10⁻⁶/K) | along b | along c | α volume | γ = αBV/Cv | Static B (GPa) | Cp (J/(K mol of atoms)) | Entropy (J/(K mol of atoms)) |
| --- | --- | --- | --- | --- | --- | --- | --- | --- |
| Main | 52.98 | 53.15 | 5.98 | 94.91 | 0.65 | 14.82 | 18.57 | 23.71 |
| Repeated | 49.99 | 46.40 | 18.62 | 99.64 | 0.68 | 14.96 | 18.51 | 23.72 |

The fit over volume was repeated without an outer volume.

| Fit | B (GPa) | α volume (10⁻⁶/K) |
| --- | --- | --- |
| All volumes | 11.48 | 116.26 |
| Without the smallest | 12.16 | 111.56 |
| Without the largest | 10.14 | 140.51 |

| Value | Source | Arithmetic | Change |
| --- | --- | --- | --- |
| Volume expansion, first order (10⁻⁶/K) | supercell, mesh and strain | 99.64 − 94.91 | 4.73 |
| Volume expansion, first order (10⁻⁶/K) | the two theories | 116.26 − 94.91 | 21.35 |
| Volume expansion, quasi-harmonic over volume (10⁻⁶/K) | the two theories | 94.91 − 116.26 | −21.35 |
| Volume expansion, quasi-harmonic over volume (10⁻⁶/K) | the fit's range | 140.51 − 116.26 | 24.25 |
| Grüneisen parameter, αBV/Cv | supercell, mesh and strain | 0.68 − 0.65 | 0.03 |
| Grüneisen parameter, αBV/Cv | the two theories | 21.35 × 0.0068, which is BV/Cv in 10⁶ K | 0.15 |
| Cp (J/(K mol of atoms)) | supercell, mesh and strain | 18.51 − 18.57 | −0.06 |
| Cp (J/(K mol of atoms)) | the expansion's bar | 2 × 21.87/126.54 × 0.58, which is Cp − Cv; 126.54 is the sum of the principal expansions without their signs | 0.20 |
| Vibrational entropy (J/(K mol of atoms)) | supercell, mesh and strain | 23.72 − 23.71 | 0.01 |
| Static bulk modulus (GPa) | supercell, mesh and strain | 14.96 − 14.82 | 0.14 |
| Bulk modulus, quasi-harmonic over volume (GPa) | the fit's range | 10.14 − 11.48 | −1.34 |

A value's bar is the root of the sum of the squares of its changes, and at least one in the last place that is printed.

### The polymorph's values

| At 300 K | Value | Error bar | The bar covers |
| --- | --- | --- | --- |
| Volume expansion, first order (10⁻⁶/K) | 94.9 | ±21.9 | supercell, mesh and strain; the two theories |
| Volume expansion, quasi-harmonic over volume (10⁻⁶/K) | 116.3 | ±32.3 | the two theories; the fit's range |
| Grüneisen parameter, αBV/Cv | 0.65 | ±0.15 | supercell, mesh and strain; the two theories |
| Cp (J/(K mol of atoms)) | 18.57 | ±0.21 | supercell, mesh and strain; the expansion's bar |
| Vibrational entropy (J/(K mol of atoms)) | 23.71 | ±0.01 | supercell, mesh and strain |
| Static bulk modulus (GPa) | 14.8 | ±0.1 | supercell, mesh and strain |
| Bulk modulus, quasi-harmonic over volume (GPa) | 11.5 | ±1.3 | the fit's range |
| Cp (J/(g K)) | 0.565 | ±0.006 | supercell, mesh and strain; the expansion's bar |
| Debye temperature of the hot limit, from the mean square frequency (K) | 989 | not calculated | nothing |

The linear expansion of S2 at 300 K, to first order and in 10⁻⁶/K, is:

| Run | Along a | Along b | Along c | Least principal value | Middle | Greatest |
| --- | --- | --- | --- | --- | --- | --- |
| Main | 53.0 | 53.1 | 6.0 | −15.8 | 11.8 | 98.9 |
| Repeated with other settings | 50.0 | 46.4 | 18.6 | −1.1 | 10.0 | 90.7 |

As a test, six supercells were drawn from the harmonic phonons' own distribution of displacements, with zero-point motion. This is the rms force that the harmonic constants miss in them, as a share of the whole, at the first of 100, 300 and 600 K where it passes 40%. The test's supercell is smaller than the phonons', and has harmonic constants of its own. A large share need not shift an element's mean frequency much.

| T (K) | All atoms of S2 | B | O | F | Sn |
| --- | --- | --- | --- | --- | --- |
| 300 | 34% | 26% | 29% | 40% | 35% |
| 600 | 51% | 35% | 40% | 58% | 65% |

No bar covers anharmonicity beyond the quasi-harmonic level or the functional's error. With the force constants interpolated between the supercell's own wave vectors, S2 has imaginary modes down to 0.36i THz, which are left out of any sum that meets them. At q = (−1/10, 0, −1/10) in the conventional cell's reciprocal axes, interpolation gives 0.36i THz, and a supercell that holds that wave vector gives 0.28 THz. So that mode is an artefact of the interpolation. False softness tends to overstate the atoms' thermal motion, and makes other values that hang on the lowest modes less sure. In S2 51% of the rms force at 600 K isn't harmonic, so its values at that temperature and above are rough. For F in S2 40% of the rms force isn't harmonic at 300 K, so that element's motion is rough from there. No separate long-range electric term is added to the phonons, so the splitting of longitudinal from transverse optical modes is missing at Γ and rough near it. Values above room temperature assume that the phase survives.

Further known sources of error: the form of the fit or interpolation.

## Thermal conductivity of the lattice of polymorph S2

The phonons here are calculated in the learned interatomic potential that was used for the structure search.

Phonons carry heat in two ways. Each mode travels as a particle until it is scattered, which gives κ = Σ c·v·v·τ/V from its heat capacity c, group velocity v and lifetime τ. Where branches lie closer together than their widths, heat also passes between them like a wave. That second part, the coherence, comes from the terms of the Green–Kubo formula that join two different branches at one wave vector, each weighted by a Lorentzian of their difference in frequency with the sum of their widths. It is negligible in simple crystals, but its share grows with temperature, and it can dominate in large or soft cells. Both need the modes' widths, and so the cubic part of the energy.

### Polymorph S2

The structure (26 atoms in the primitive cell) is at rest in the potential, and its harmonic constants come from a supercell of 2782 atoms.

#### How anharmonic it is

Six supercells were drawn at each temperature from the harmonic phonons' own distribution of displacements, with zero-point motion and without modes under 0.3 THz. The measure is the rms of the force that the harmonic constants miss, over the rms of the whole force. The test's supercell is smaller than the phonons', and has harmonic constants of its own. Perturbation theory is taken here to be rough where that passes 0.4.

| T (K) | All atoms | B | O | F | Sn |
| --- | --- | --- | --- | --- | --- |
| 100 | 0.251 | 0.242 | 0.204 | 0.276 | 0.271 |
| 300 | 0.335 | 0.262 | 0.286 | 0.403 | 0.347 |
| 600 | 0.509 | 0.354 | 0.404 | 0.579 | 0.651 |

#### Third-order force constants

Each atom of the primitive cell was moved by ±0.03 Å along each axis, together with each atom within 5.47 Å of it, in a supercell of 130 atoms. That took 46,152 supercells. From the force F on a third atom, Φ = −[F(+,+) − F(+,−) − F(−,+) + F(−,−)]/(4h²), where h is the step. The constants were kept for the 32,426 ordered sets of three atoms, the first in the primitive cell, that all lie within that range of one another. They should not depend on the order of the three, and averaging over the orders changed them by 0.55%. They should also sum to zero over any one atom, since moving the whole crystal costs nothing. The cut-off breaks that rule slightly, and restoring it changed them by 0.49%.

#### Widths

A mode decays into two others, or merges with one, at a rate given by the golden rule, and its width is that rate over 2π. The sum runs over a mesh of 216 wave vectors, of which 110 are distinct, with tetrahedra for the conservation of energy. Natural isotopes add a width that doesn't depend on temperature. Widths here are full widths in THz, and a lifetime is τ = 1/(2π × width). These are the optical modes at Γ. The rule fails for a mode that is wider than its frequency, and overstates the isotopes' width in a flat branch. No separate long-range electric term is added to the phonons, so the splitting of longitudinal from transverse optical modes is missing at Γ and rough near it.

| Mode | THz | Width at 100 K | 300 K | 600 K | From isotopes | Lifetime at 300 K (ps) |
| --- | --- | --- | --- | --- | --- | --- |
| 4 | 0.96 | 0.0186 | 0.0585 | 0.1176 | 0.0001 | 2.72 |
| 5 | 1.04 | 0.0197 | 0.0635 | 0.1281 | 0.0001 | 2.50 |
| 6 | 1.47 | 0.0370 | 0.1166 | 0.2346 | 0.0001 | 1.36 |
| 7 | 1.63 | 0.0768 | 0.2495 | 0.5042 | 0.0002 | 0.637 |
| 8 | 1.74 | 0.0708 | 0.2241 | 0.4519 | 0.0002 | 0.710 |
| 9 | 2.09 | 0.0836 | 0.2746 | 0.5555 | 0.0004 | 0.579 |
| 10 | 2.16 | 0.0451 | 0.1513 | 0.3076 | 0.0005 | 1.05 |
| 11 | 2.32 | 0.0462 | 0.1563 | 0.3189 | 0.0002 | 1.02 |
| 12 | 2.36 | 0.0700 | 0.2256 | 0.4558 | 0.0007 | 0.703 |
| 13 | 2.71 | 0.0847 | 0.2712 | 0.5480 | 0.0003 | 0.586 |
| 14 | 2.72 | 0.0778 | 0.2609 | 0.5316 | 0.0002 | 0.610 |
| 15 | 2.87 | 0.0930 | 0.2952 | 0.5964 | 0.0003 | 0.539 |
| 16 | 2.89 | 0.0742 | 0.2479 | 0.5048 | 0.0004 | 0.641 |
| 17 | 3.24 | 0.0517 | 0.1751 | 0.3585 | 0.0001 | 0.908 |
| 18 | 3.42 | 0.0686 | 0.2298 | 0.4674 | 0.0001 | 0.692 |
| 19 | 3.48 | 0.0550 | 0.1795 | 0.3647 | 0.0010 | 0.882 |
| 20 | 3.57 | 0.0739 | 0.2427 | 0.4926 | 0.0001 | 0.655 |
| 21 | 3.60 | 0.0730 | 0.2360 | 0.4777 | 0.0004 | 0.673 |
| 22 | 3.71 | 0.0618 | 0.2035 | 0.4142 | 0.0010 | 0.778 |
| 23 | 3.85 | 0.0672 | 0.2153 | 0.4369 | 0.0034 | 0.728 |
| 24 | 3.89 | 0.1427 | 0.4358 | 0.8784 | 0.0038 | 0.362 |
| 25 | 4.12 | 0.0569 | 0.1987 | 0.4078 | 0.0012 | 0.796 |
| 26 | 4.35 | 0.0745 | 0.2425 | 0.4921 | 0.0014 | 0.652 |
| 27 | 4.51 | 0.1173 | 0.3649 | 0.7384 | 0.0000 | 0.436 |
| 28 | 4.69 | 0.1176 | 0.3863 | 0.7878 | 0.0001 | 0.412 |
| 29 | 5.49 | 0.0775 | 0.2455 | 0.4968 | 0.0006 | 0.647 |
| 30 | 5.62 | 0.0984 | 0.3121 | 0.6347 | 0.0008 | 0.509 |
| 31 | 6.01 | 0.1609 | 0.4619 | 0.9229 | 0.0000 | 0.345 |
| 32 | 6.05 | 0.1293 | 0.3725 | 0.7447 | 0.0000 | 0.427 |
| 33 | 6.84 | 0.1275 | 0.3876 | 0.7844 | 0.0003 | 0.410 |
| 34 | 6.88 | 0.1239 | 0.3713 | 0.7493 | 0.0005 | 0.428 |
| 35 | 8.12 | 0.1195 | 0.3748 | 0.7593 | 0.0001 | 0.424 |
| 36 | 8.15 | 0.1149 | 0.3644 | 0.7387 | 0.0010 | 0.436 |
| 37 | 8.78 | 0.0468 | 0.1466 | 0.3006 | 0.0003 | 1.08 |
| 38 | 8.88 | 0.0565 | 0.1676 | 0.3417 | 0.0003 | 0.948 |
| 39 | 9.12 | 0.0865 | 0.2532 | 0.5164 | 0.0002 | 0.628 |
| 40 | 9.29 | 0.0582 | 0.1722 | 0.3483 | 0.0002 | 0.923 |
| 41 | 9.48 | 0.0740 | 0.2731 | 0.5875 | 0.0002 | 0.582 |
| 42 | 9.51 | 0.0648 | 0.2446 | 0.5296 | 0.0006 | 0.649 |
| 43 | 9.86 | 0.1521 | 0.4394 | 0.8843 | 0.0001 | 0.362 |
| 44 | 9.87 | 0.1084 | 0.3173 | 0.6455 | 0.0001 | 0.501 |
| 45 | 10.43 | 0.2524 | 0.7171 | 1.4327 | 0.0000 | 0.222 |
| 46 | 10.49 | 0.2142 | 0.6033 | 1.2046 | 0.0000 | 0.264 |
| 47 | 11.70 | 0.1338 | 0.3572 | 0.7123 | 0.0014 | 0.444 |
| 48 | 11.71 | 0.1198 | 0.3143 | 0.6253 | 0.0015 | 0.504 |
| 49 | 12.19 | 0.2490 | 0.5878 | 1.1449 | 0.0000 | 0.271 |
| 50 | 13.17 | 0.2203 | 0.5120 | 1.0060 | 0.0005 | 0.311 |
| 51 | 13.81 | 0.1290 | 0.3197 | 0.6387 | 0.0012 | 0.496 |
| 52 | 13.81 | 0.1843 | 0.4413 | 0.8656 | 0.0014 | 0.359 |
| 53 | 14.46 | 0.0570 | 0.1368 | 0.2695 | 0.0117 | 1.07 |
| 54 | 14.55 | 0.0698 | 0.1631 | 0.3192 | 0.0000 | 0.976 |
| 55 | 14.89 | 0.0708 | 0.1636 | 0.3208 | 0.0058 | 0.940 |
| 56 | 14.95 | 0.0726 | 0.1689 | 0.3318 | 0.0051 | 0.915 |
| 57 | 16.61 | 0.1045 | 0.2322 | 0.4484 | 0.0000 | 0.685 |
| 58 | 16.65 | 0.0770 | 0.1748 | 0.3396 | 0.0059 | 0.881 |
| 59 | 17.59 | 0.0205 | 0.0509 | 0.1104 | 0.0966 | 1.08 |
| 60 | 17.71 | 0.0349 | 0.0816 | 0.1742 | 0.0228 | 1.52 |
| 61 | 18.84 | 0.1164 | 0.2154 | 0.4069 | 0.0222 | 0.670 |
| 62 | 18.86 | 0.1044 | 0.1954 | 0.3693 | 0.0196 | 0.740 |
| 63 | 22.57 | 0.0415 | 0.1453 | 0.3505 | 0.0252 | 0.934 |
| 64 | 22.60 | 0.0462 | 0.1598 | 0.3837 | 0.0220 | 0.875 |
| 65 | 24.35 | 0.0524 | 0.1846 | 0.4005 | 0.1260 | 0.512 |
| 66 | 24.61 | 0.0113 | 0.0481 | 0.1089 | 0.0474 | 1.67 |
| 67 | 28.59 | 0.1419 | 0.3929 | 0.7931 | 0.8463 | 0.128 |
| 68 | 28.96 | 0.0707 | 0.2621 | 0.5596 | 0.8339 | 0.145 |
| 69 | 30.82 | 0.1403 | 0.4626 | 0.9541 | 1.1915 | 0.0962 |
| 70 | 30.92 | 0.1710 | 0.5772 | 1.1933 | 1.5320 | 0.0755 |
| 71 | 31.47 | 0.2970 | 0.6502 | 1.2296 | 0.7927 | 0.110 |
| 72 | 31.57 | 0.1934 | 0.5386 | 1.0745 | 1.1639 | 0.0935 |
| 73 | 31.76 | 0.4475 | 0.8414 | 1.5325 | 0.3478 | 0.134 |
| 74 | 32.13 | 0.4245 | 0.6958 | 1.2099 | 0.3780 | 0.148 |
| 75 | 32.18 | 0.2566 | 0.5120 | 0.9437 | 1.5061 | 0.0789 |
| 76 | 33.47 | 0.3054 | 0.7036 | 1.3355 | 0.1158 | 0.194 |
| 77 | 34.43 | 0.4373 | 0.8751 | 1.5952 | 0.2680 | 0.139 |
| 78 | 35.39 | 0.3220 | 0.5669 | 0.9947 | 0.4231 | 0.161 |

Over the whole mesh at 300 K, with the branches numbered by frequency and the means weighted by heat capacity:

| Branch | Mean THz | Heat capacity (kJ/(m³ K)) | Mean speed (km/s) | Mean width (THz) | Particle conductivity (mW/(m K)) |
| --- | --- | --- | --- | --- | --- |
| 1 | 0.76 | 38.1 | 0.945 | 0.1038 | 54.4 |
| 2 | 0.95 | 38.4 | 1.127 | 0.0968 | 59.1 |
| 3 | 1.11 | 38.4 | 0.962 | 0.0980 | 43.6 |
| 4 | 1.29 | 38.6 | 0.818 | 0.1016 | 22.1 |
| 5 | 1.47 | 38.5 | 0.843 | 0.1153 | 20.0 |
| 6 | 1.61 | 38.5 | 0.806 | 0.1305 | 15.4 |
| 7 | 1.81 | 38.4 | 0.599 | 0.1992 | 4.8 |
| 8 | 1.95 | 38.4 | 0.584 | 0.2236 | 4.5 |
| 9 | 2.15 | 38.3 | 0.433 | 0.2178 | 2.3 |
| 10 | 2.26 | 38.3 | 0.427 | 0.2021 | 2.4 |
| 11 | 2.41 | 38.2 | 0.437 | 0.1978 | 2.8 |
| 12 | 2.54 | 38.2 | 0.535 | 0.1971 | 4.1 |
| 13 | 2.75 | 38.1 | 0.370 | 0.2320 | 1.4 |
| 14 | 2.86 | 38.0 | 0.435 | 0.2442 | 1.9 |
| 15 | 2.99 | 38.0 | 0.434 | 0.2391 | 1.9 |
| 16 | 3.13 | 37.9 | 0.396 | 0.2461 | 1.8 |
| 17 | 3.31 | 37.8 | 0.318 | 0.2355 | 1.1 |
| 18 | 3.41 | 37.8 | 0.326 | 0.2202 | 1.2 |
| 19 | 3.51 | 37.7 | 0.408 | 0.2096 | 2.0 |
| 20 | 3.63 | 37.6 | 0.476 | 0.2032 | 3.0 |
| 21 | 3.77 | 37.5 | 0.421 | 0.1850 | 2.4 |
| 22 | 3.84 | 37.5 | 0.371 | 0.1921 | 1.9 |
| 23 | 3.95 | 37.4 | 0.427 | 0.2296 | 1.9 |
| 24 | 4.08 | 37.4 | 0.452 | 0.2644 | 1.9 |
| 25 | 4.25 | 37.2 | 0.381 | 0.2652 | 1.3 |
| 26 | 4.34 | 37.2 | 0.310 | 0.2793 | 0.8 |
| 27 | 4.98 | 36.7 | 0.769 | 0.4383 | 4.1 |
| 28 | 5.07 | 36.6 | 0.660 | 0.4428 | 3.3 |
| 29 | 5.53 | 36.3 | 0.455 | 0.2761 | 2.0 |
| 30 | 5.71 | 36.1 | 0.510 | 0.3410 | 1.9 |
| 31 | 6.20 | 35.7 | 0.314 | 0.3440 | 0.6 |
| 32 | 6.31 | 35.6 | 0.572 | 0.3388 | 4.3 |
| 33 | 6.89 | 35.0 | 0.255 | 0.3548 | 0.4 |
| 34 | 6.99 | 34.9 | 0.606 | 0.3483 | 3.9 |
| 35 | 8.36 | 33.4 | 0.390 | 0.2839 | 1.3 |
| 36 | 8.44 | 33.3 | 0.416 | 0.2834 | 1.6 |
| 37 | 8.77 | 32.9 | 0.236 | 0.1909 | 0.6 |
| 38 | 8.85 | 32.8 | 0.239 | 0.2041 | 0.6 |
| 39 | 8.96 | 32.7 | 0.274 | 0.2052 | 0.7 |
| 40 | 9.12 | 32.5 | 0.390 | 0.2361 | 1.3 |
| 41 | 9.25 | 32.3 | 0.361 | 0.2308 | 1.2 |
| 42 | 9.35 | 32.2 | 0.350 | 0.2345 | 1.2 |
| 43 | 9.69 | 31.8 | 0.388 | 0.2466 | 1.4 |
| 44 | 9.78 | 31.7 | 0.433 | 0.2714 | 1.4 |
| 45 | 11.04 | 30.0 | 0.963 | 0.5355 | 4.1 |
| 46 | 11.23 | 29.8 | 1.164 | 0.4827 | 8.7 |
| 47 | 11.72 | 29.1 | 0.446 | 0.3742 | 1.1 |
| 48 | 11.95 | 28.8 | 0.890 | 0.4621 | 3.7 |
| 49 | 12.64 | 27.8 | 1.122 | 0.5801 | 4.7 |
| 50 | 13.04 | 27.3 | 0.794 | 0.5088 | 2.2 |
| 51 | 13.61 | 26.5 | 0.313 | 0.2761 | 0.6 |
| 52 | 13.75 | 26.2 | 0.342 | 0.3372 | 0.7 |
| 53 | 14.41 | 25.3 | 0.186 | 0.1363 | 0.4 |
| 54 | 14.46 | 25.2 | 0.161 | 0.1484 | 0.3 |
| 55 | 14.88 | 24.6 | 0.315 | 0.1528 | 1.0 |
| 56 | 14.93 | 24.6 | 0.379 | 0.1678 | 1.4 |
| 57 | 16.71 | 22.0 | 0.154 | 0.2154 | 0.2 |
| 58 | 16.75 | 22.0 | 0.182 | 0.2001 | 0.2 |
| 59 | 17.58 | 20.8 | 0.144 | 0.1395 | 0.2 |
| 60 | 17.66 | 20.7 | 0.135 | 0.1239 | 0.2 |
| 61 | 18.79 | 19.2 | 0.176 | 0.2471 | 0.1 |
| 62 | 18.83 | 19.1 | 0.161 | 0.2164 | 0.1 |
| 63 | 22.51 | 14.5 | 0.173 | 0.1629 | 0.2 |
| 64 | 22.56 | 14.4 | 0.192 | 0.1768 | 0.2 |
| 65 | 24.44 | 12.4 | 0.410 | 0.2364 | 0.8 |
| 66 | 24.60 | 12.2 | 0.553 | 0.1712 | 2.6 |
| 67 | 29.02 | 8.2 | 0.887 | 1.3828 | 0.3 |
| 68 | 29.67 | 7.7 | 1.362 | 1.0844 | 0.8 |
| 69 | 31.01 | 6.8 | 0.441 | 1.9473 | 0.0 |
| 70 | 31.23 | 6.6 | 0.719 | 1.4418 | 0.2 |
| 71 | 31.54 | 6.4 | 0.533 | 1.6183 | 0.1 |
| 72 | 31.72 | 6.3 | 0.417 | 1.7207 | 0.0 |
| 73 | 31.96 | 6.2 | 0.610 | 1.3225 | 0.1 |
| 74 | 32.22 | 6.0 | 0.717 | 1.3492 | 0.2 |
| 75 | 32.57 | 5.8 | 1.314 | 1.1655 | 0.9 |
| 76 | 32.98 | 5.6 | 1.533 | 1.0754 | 1.1 |
| 77 | 34.93 | 4.6 | 1.941 | 1.3016 | 1.2 |
| 78 | 35.47 | 4.3 | 2.165 | 1.2050 | 2.2 |

The heat capacity comes to 2.18 MJ/(m³ K), and the last column to 0.333 W/(m K). The mean mode moves at 0.51 km/s and has a width of 0.29 THz, against a mean spacing between branches of 37.41/78 = 0.48 THz. Weighted by the particle conductivity, the median speed is 1.50 km/s, the median lifetime 1.7 ps and the median mean free path 2.1 nm.

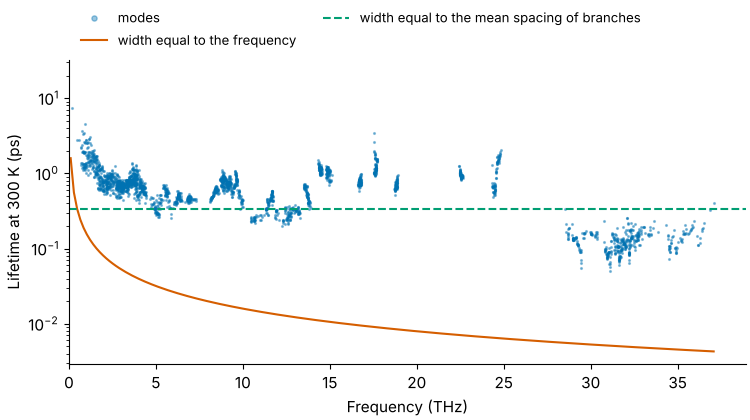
The lifetimes at 300 K of 2,500 modes of S2, picked at random from the mesh's distinct wave vectors. Modes below the dashed line overlap their neighbours, as do some above it where branches crowd. Below the solid line a mode would hardly oscillate, and none of those drawn lies there.

#### The conductivity

Conductivities are in W/(m K). x, y and z are the Cartesian axes in which the conventional cell's unit vectors are a = (1.000, 0.000, 0.001), b = (0.125, 0.992, 0.001), c = (0.058, 0.082, 0.995).

| T (K) | xx | yy | zz | yz | xz | xy | Mean as particles | Mean between branches | Mean in total | Width ÷ frequency, capped at 100%, mean by heat capacity |
| --- | --- | --- | --- | --- | --- | --- | --- | --- | --- | --- |
| 50 | 1.890 | 2.351 | 1.055 | −0.097 | −0.063 | −0.403 | 1.714 | 0.052 | 1.765 | 1.2% |
| 100 | 1.046 | 1.290 | 0.596 | −0.052 | −0.025 | −0.214 | 0.859 | 0.118 | 0.977 | 2.3% |
| 150 | 0.827 | 0.988 | 0.487 | −0.032 | −0.014 | −0.156 | 0.599 | 0.168 | 0.767 | 3.1% |
| 200 | 0.727 | 0.852 | 0.448 | −0.019 | −0.010 | −0.128 | 0.468 | 0.208 | 0.676 | 3.9% |
| 300 | 0.639 | 0.744 | 0.435 | −0.006 | −0.010 | −0.100 | 0.333 | 0.274 | 0.606 | 5.4% |
| 400 | 0.608 | 0.711 | 0.450 | 0.001 | −0.014 | −0.085 | 0.264 | 0.326 | 0.590 | 6.7% |
| 500 | 0.596 | 0.701 | 0.471 | 0.006 | −0.017 | −0.075 | 0.221 | 0.369 | 0.589 | 8.1% |
| 600 | 0.593 | 0.699 | 0.492 | 0.010 | −0.021 | −0.069 | 0.191 | 0.404 | 0.595 | 9.5% |
| 750 | 0.597 | 0.703 | 0.524 | 0.015 | −0.025 | −0.061 | 0.158 | 0.450 | 0.608 | 11.7% |
| 900 | 0.606 | 0.711 | 0.554 | 0.019 | −0.028 | −0.056 | 0.136 | 0.488 | 0.624 | 13.8% |

At 300 K the principal values are 0.434, 0.580 and 0.804, and the terms between branches give 45% of the mean. From 300 to 600 K the mean goes as T to the power −0.03, where particles with a classical heat capacity would give −1. The value at 50 K hangs on few modes, and is the least sure.

With the heat capacity C, the mean conductivity gives the diffusivity κ/C, which sets how fast a change of temperature spreads, and the effusivity √(κC), which sets how much heat a surface takes up.

| T (K) | κ (W/(m K)) | C (MJ/(m³ K)) | Diffusivity (mm²/s) | Effusivity (W √s/(m² K)) |
| --- | --- | --- | --- | --- |
| 100 | 0.977 | 1.17 | 0.839 | 1070 |
| 300 | 0.606 | 2.18 | 0.278 | 1150 |
| 600 | 0.595 | 2.69 | 0.221 | 1260 |

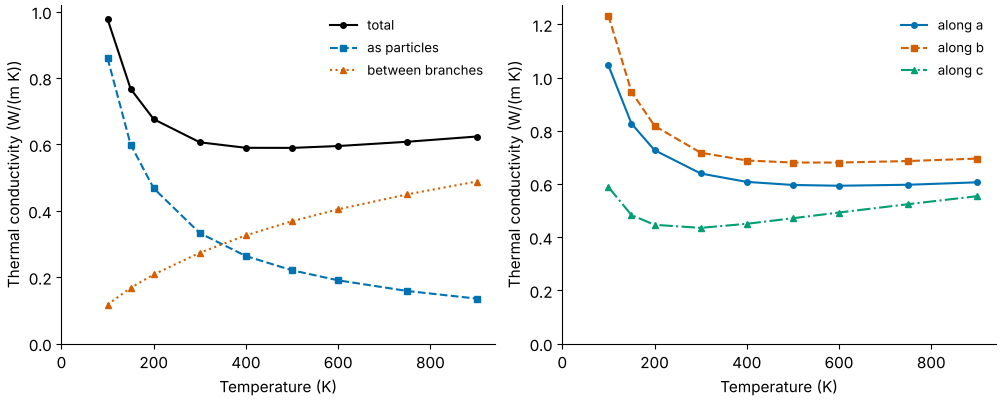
The lattice's thermal conductivity of S2, from the first run (on a mesh, with Lorentzian lines), as the mean over directions with its two parts (left), and in total along the conventional cell's axes (right).

#### Which phonons carry it

| Frequency (THz) | Particle conductivity at 300 K (mW/(m K)) |
| --- | --- |
| 0.00 to 1.85 | 219.2 |
| 1.85 to 3.71 | 31.2 |
| 3.71 to 5.56 | 18.2 |
| 5.56 to 7.41 | 11.9 |
| 7.41 to 9.27 | 6.8 |
| 9.27 to 11.12 | 12.1 |
| 11.12 to 12.98 | 14.9 |
| 12.98 to 14.83 | 4.2 |
| 14.83 to 16.68 | 2.2 |
| 16.68 to 18.54 | 0.8 |
| 18.54 to 20.39 | 0.3 |
| 20.39 to 22.24 | 0.0 |
| 22.24 to 24.10 | 0.4 |
| 24.10 to 25.95 | 3.3 |
| 25.95 to 27.81 | 0.0 |
| 27.81 to 29.66 | 0.8 |
| 29.66 to 31.51 | 0.6 |
| 31.51 to 33.37 | 1.9 |
| 33.37 to 35.22 | 1.2 |
| 35.22 to 37.07 | 2.6 |

| Mean free path up to (nm) | Share of the particle conductivity |
| --- | --- |
| 0.12 | 0.6% |
| 0.24 | 4.5% |
| 0.48 | 18.3% |
| 0.96 | 32.6% |
| 1.9 | 48.2% |
| 3.9 | 63.2% |
| 7.7 | 73.9% |
| 15 | 87.8% |

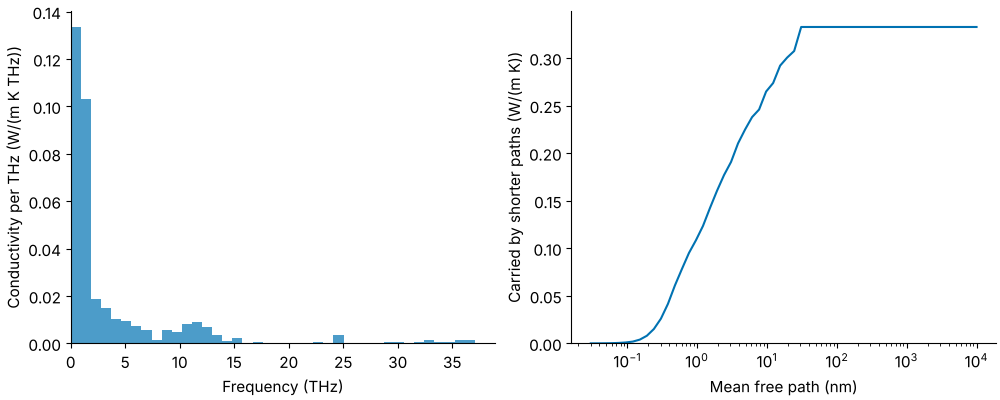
Which phonons of S2 carry the particle part of the conductivity at 300 K, by frequency (left) and accumulated over mean free path (right). Half of it comes from under 1.2 THz, and half from paths shorter than 2.1 nm.

Walls a distance L apart add a rate of about v/L to each mode. This is the mean conductivity with them, taking the terms between branches as unchanged, beside that of an isotopically pure crystal.

| T (K) | Large crystal | L = 10 nm | L = 30 nm | L = 100 nm | L = 1,000 nm | No isotopes |
| --- | --- | --- | --- | --- | --- | --- |
| 100 | 0.977 | 0.542 | 0.704 | 0.846 | 0.959 | 0.981 |
| 300 | 0.606 | 0.519 | 0.562 | 0.589 | 0.604 | 0.614 |
| 600 | 0.595 | 0.565 | 0.582 | 0.590 | 0.595 | 0.604 |

#### Convergence

At 300 K, as means over directions in W/(m K):

| Run | Wave vectors | Range of the constants (Å) | As particles | Between branches | Total |
| --- | --- | --- | --- | --- | --- |
| Main | 216 | 5.47 | 0.333 | 0.274 | 0.606 |
| Coarser mesh | 90 | 5.47 | 0.281 | 0.268 | 0.550 |
| Coarser mesh and shorter range | 90 | 4.49 | 0.317 | 0.266 | 0.583 |

The runs' differences give an error bar on the mean at 300 K. Where the finer mesh gives more, what a mesh misses is taken to go as its spacing.

| Source | Arithmetic | Change (W/(m K)) |
| --- | --- | --- |
| Mesh, carried on to an endless one | (0.606 − 0.550)/(∛(216/90) − 1) | 0.165 |
| Range of the constants | 0.583 − 0.550 | 0.033 |

The root of the sum of their squares is 0.168 W/(m K).

A finite mesh misses the longest sound waves, and relaxation times treat collisions that keep the crystal momentum as if they resisted the flow. Both tend to make the value too low, and leaving out four-phonon scattering and defects makes it too high.

### The polymorph's values

At 300 K the mean is 0.61 ± 0.17 W/(m K). That bar is the mean's alone, and covers the mesh and the range of the third-order constants, but those constants weren't tested against DFT for S2. It doesn't cover the harmonic supercell's size, four-phonon scattering, the shift of frequencies with temperature or defects, which may matter more.

At 300 K S2 conducts 0.639, 0.718 and 0.435 W/(m K) along its conventional axes a, b and c. Half of its particle part comes from mean free paths under 2.1 nm, and grains of 30 nm would bring the mean down to 0.562 W/(m K).

The formula for the coherence counts beating within one layer, chain or molecular unit as flow, even where no force joins that unit to the next. So it can overstate the conductivity across weak bonds, and with it the mean, which the bar doesn't cover. With the force constants interpolated between the supercell's own wave vectors, S2 has imaginary modes down to 0.36i THz, which are left out of any sum that meets them. At q = (−1/10, 0, −1/10) in the conventional cell's reciprocal axes, interpolation gives 0.36i THz, and a supercell that holds that wave vector gives 0.28 THz. So that mode is an artefact of the interpolation. False softness tends to overstate the atoms' thermal motion, and makes other values that hang on the lowest modes less sure. In S2 51% of the rms force at 600 K isn't harmonic, so its values at that temperature and above are rough. For F in S2 40% of the rms force isn't harmonic at 300 K, so that element's motion is rough from there. No separate long-range electric term is added to the phonons, so the splitting of longitudinal from transverse optical modes is missing at Γ and rough near it. The values are for a perfect crystal, and assume that the phase survives at each temperature.

The terms between branches here have Lorentzian lines, which overstate the pairs of modes that lie far apart in frequency. A rough test took the modes as damped oscillators instead, with 16 wave vectors, a small supercell and the widths found before. At 300 K it lowers the mean conductivity of S2 by 10%, or 14% in the worst direction. So the values with Lorentzians are probably too high by about that much, which their bars don't cover.

## Inelastic neutron scattering of polymorph S2

The phonons here are calculated in the learned interatomic potential that was used for the structure search.

A neutron that creates a phonon loses that phonon's energy, so the scattering at each momentum transfer Q maps the spectrum. For one mode of angular frequency ω and eigenvector e, the strength is |Σ b·exp(−Q·U·Q/2)·(Q·e)/√m|²·(n + 1)·ħ/(2ω). Σ runs over the primitive cell's N atoms, b is the natural element's coherent scattering length in pymatgen's table, U the atom's mean square displacement, m its mass and n the mode's occupation. The dynamical matrix is taken at Q with the atoms' positions in its phases, so e already holds the phase factor through which the atoms interfere. S(Q, E) is the sum of the strengths in an energy bin, averaged over the directions of Q, and divided by N and by the bin's width. Modes under 0.1 THz are left out.

### Polymorph S2

The phonons are the learned potential's, from a supercell of 2782 atoms. In each of 40 shells of Q, 0.25 1/Å thick, 100 vectors were drawn at random. The table gives S(Q, E) in thousandths of fm² per meV and atom, averaged over ranges of Q in 1/Å. Empty rows are skipped. Below the optical modes the scattering comes from few of the vectors, and is the least sure. Warming fills the low modes, but its thermal factor also weakens every one-phonon line, so the warm spectrum can lie under the cold one at high energies.

| Energy (meV) | 20 K, Q 0 to 2 | 20 K, Q 2 to 4 | 20 K, Q 4 to 6 | 20 K, Q 6 to 8 | 20 K, Q 8 to 10 | 300 K, Q 2 to 10 |
| --- | --- | --- | --- | --- | --- | --- |
| 0.0 to 2.6 | 2.9 | 46.3 | 75.7 | 90.5 | 153.6 | 382.7 |
| 2.6 to 5.2 | 8.5 | 62.9 | 185.3 | 291.3 | 428.5 | 556.3 |
| 5.2 to 7.8 | 7.2 | 54.8 | 144.2 | 248.2 | 353.1 | 298.3 |
| 7.8 to 10.4 | 7.2 | 51.3 | 131.1 | 211.1 | 308.8 | 185.0 |
| 10.4 to 13.0 | 5.4 | 47.1 | 110.2 | 189.9 | 264.5 | 145.3 |
| 13.0 to 15.6 | 4.5 | 45.8 | 114.3 | 183.2 | 271.8 | 128.8 |
| 15.6 to 18.2 | 3.9 | 35.1 | 78.2 | 137.4 | 205.7 | 86.5 |
| 18.2 to 20.8 | 1.2 | 8.4 | 21.7 | 32.3 | 53.8 | 19.8 |
| 20.8 to 23.4 | 2.1 | 15.9 | 40.7 | 66.1 | 92.4 | 34.9 |
| 23.4 to 26.0 | 1.9 | 10.9 | 26.8 | 46.5 | 63.1 | 23.9 |
| 26.0 to 28.5 | 1.9 | 9.3 | 24.0 | 35.3 | 59.6 | 19.8 |
| 28.5 to 31.1 | 1.0 | 5.1 | 11.9 | 21.2 | 33.5 | 10.6 |
| 31.1 to 33.7 | 0.0 | 0.3 | 1.0 | 1.1 | 2.0 | 0.6 |
| 33.7 to 36.3 | 1.3 | 9.9 | 26.0 | 44.2 | 58.5 | 18.1 |
| 36.3 to 38.9 | 3.1 | 17.4 | 51.9 | 82.3 | 114.9 | 31.2 |
| 38.9 to 41.5 | 2.0 | 8.6 | 23.1 | 37.3 | 52.1 | 14.5 |
| 41.5 to 44.1 | 0.2 | 1.4 | 3.6 | 7.2 | 8.8 | 2.7 |
| 44.1 to 46.7 | 0.3 | 1.9 | 5.1 | 7.6 | 12.1 | 3.3 |
| 46.7 to 49.3 | 1.2 | 7.4 | 22.0 | 34.2 | 47.5 | 11.6 |
| 49.3 to 51.9 | 0.5 | 2.2 | 5.2 | 9.9 | 15.2 | 3.8 |
| 51.9 to 54.5 | 0.9 | 3.8 | 10.4 | 19.1 | 26.8 | 6.9 |
| 54.5 to 57.1 | 0.9 | 4.4 | 16.9 | 23.1 | 34.1 | 8.4 |
| 57.1 to 59.7 | 0.4 | 2.2 | 9.4 | 13.2 | 19.8 | 4.6 |
| 59.7 to 62.3 | 1.0 | 4.8 | 23.7 | 32.2 | 48.3 | 10.6 |
| 62.3 to 64.9 | 0.0 | 0.1 | 0.4 | 1.1 | 1.2 | 0.3 |
| 67.5 to 70.1 | 0.9 | 3.2 | 13.4 | 20.7 | 31.2 | 6.4 |
| 70.1 to 72.7 | 0.1 | 0.5 | 3.0 | 2.8 | 4.8 | 1.2 |
| 72.7 to 75.3 | 0.3 | 1.8 | 12.8 | 14.8 | 25.3 | 5.5 |
| 75.3 to 77.9 | 0.4 | 1.8 | 8.1 | 11.2 | 17.5 | 4.1 |
| 77.9 to 80.5 | 0.3 | 1.1 | 5.2 | 7.3 | 10.1 | 2.6 |
| 90.8 to 93.4 | 1.0 | 2.5 | 8.8 | 14.6 | 20.1 | 5.0 |
| 93.4 to 96.0 | 0.1 | 0.3 | 1.4 | 2.8 | 2.6 | 0.8 |
| 98.6 to 101.2 | 0.4 | 1.3 | 4.7 | 7.4 | 9.8 | 2.5 |
| 101.2 to 103.8 | 0.6 | 1.4 | 5.6 | 9.3 | 12.6 | 3.1 |
| 116.8 to 119.4 | 0.1 | 0.8 | 1.7 | 3.3 | 4.1 | 1.1 |
| 119.4 to 122.0 | 0.2 | 2.4 | 4.0 | 8.2 | 11.6 | 2.9 |
| 122.0 to 124.6 | 0.1 | 1.0 | 1.3 | 3.5 | 5.2 | 1.2 |
| 124.6 to 127.2 | 0.0 | 0.7 | 1.1 | 2.3 | 2.6 | 0.7 |
| 127.2 to 129.8 | 0.4 | 4.2 | 6.9 | 16.3 | 19.7 | 5.2 |
| 129.8 to 132.4 | 0.6 | 6.7 | 9.0 | 23.7 | 31.3 | 8.0 |
| 132.4 to 135.0 | 0.5 | 5.2 | 6.8 | 18.3 | 24.4 | 6.2 |
| 135.0 to 137.5 | 0.2 | 2.1 | 3.2 | 7.9 | 9.6 | 2.5 |
| 137.5 to 140.1 | 0.0 | 0.5 | 0.5 | 1.5 | 1.9 | 0.5 |
| 140.1 to 142.7 | 0.0 | 0.5 | 0.7 | 1.5 | 1.8 | 0.5 |
| 142.7 to 145.3 | 0.2 | 1.9 | 2.7 | 6.4 | 9.6 | 2.4 |
| 145.3 to 147.9 | 0.1 | 1.2 | 1.7 | 4.2 | 5.8 | 1.5 |
| 147.9 to 150.5 | 0.0 | 0.6 | 0.8 | 1.7 | 2.9 | 0.7 |
| 150.5 to 153.1 | 0.0 | 0.2 | 0.4 | 1.0 | 1.2 | 0.3 |
| 153.1 to 155.7 | 0.0 | 0.0 | 0.0 | 0.1 | 0.1 | 0.0 |

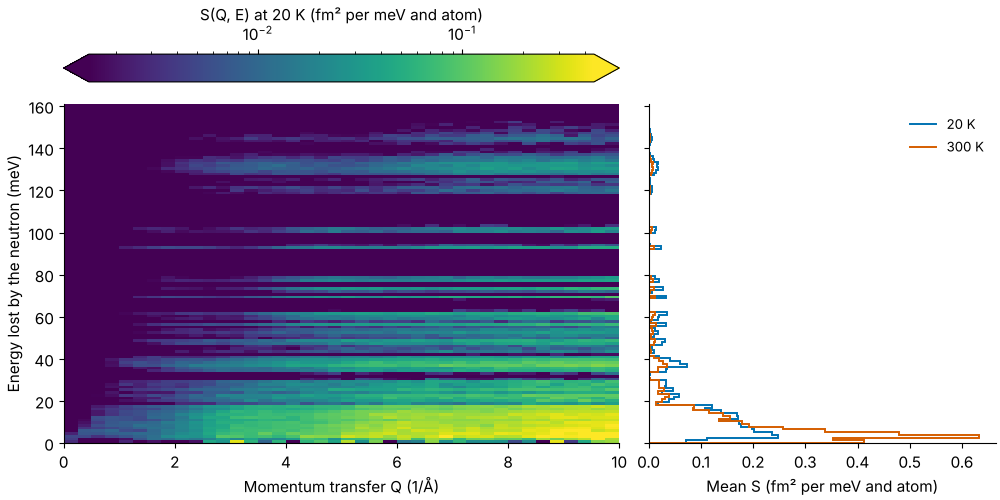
The coherent one-phonon scattering by a powder of S2 at 20 K (left, on a logarithmic scale), and its mean over Q from 2 to 10 1/Å at two temperatures (right). The speckle comes from sampling 100 vectors in each shell of Q.

These are the peaks of the mean spectrum at 20 K. A peak is a bin, 1.30 meV wide, that stands over three combined standard errors above the dip between it and any higher one. The search starts after the first bin that lies wholly above 0.1 THz, and at most the ten highest are listed.

| Energy (meV) | THz | S (fm² per meV and atom) | Standard error of S over ten batches of directions |
| --- | --- | --- | --- |
| 3.2 | 0.78 | 0.2476 | ±0.0063 |
| 12.3 | 2.98 | 0.1708 | ±0.0038 |
| 17.5 | 4.24 | 0.1208 | ±0.0033 |
| 22.7 | 5.49 | 0.0588 | ±0.0017 |
| 25.3 | 6.12 | 0.0471 | ±0.0012 |
| 37.0 | 8.94 | 0.0736 | ±0.0020 |
| 48.7 | 11.77 | 0.0308 | ±0.0007 |
| 56.4 | 13.65 | 0.0341 | ±0.0007 |
| 61.6 | 14.90 | 0.0349 | ±0.0008 |
| 69.4 | 16.79 | 0.0335 | ±0.0007 |

### Limits

As a test, six supercells were drawn from the harmonic phonons' own distribution of displacements, with zero-point motion. This is the rms force that the harmonic constants miss in them, as a share of the whole, at the first of 100, 300 and 600 K where it passes 40%. The test's supercell is smaller than the phonons', and has harmonic constants of its own. A large share need not shift an element's mean frequency much.

| T (K) | All atoms of S2 | B | O | F | Sn |
| --- | --- | --- | --- | --- | --- |
| 300 | 34% | 26% | 29% | 40% | 35% |
| 600 | 51% | 35% | 40% | 58% | 65% |

The bars cover the sampling alone. Incoherent scattering, absorption, scattering by several phonons and the modes' widths are left out, as is which Q and E an instrument can reach. With the force constants interpolated between the supercell's own wave vectors, S2 has imaginary modes down to 0.36i THz, which are left out of any sum that meets them. At q = (−1/10, 0, −1/10) in the conventional cell's reciprocal axes, interpolation gives 0.36i THz, and a supercell that holds that wave vector gives 0.28 THz. So that mode is an artefact of the interpolation. False softness tends to overstate the atoms' thermal motion, and makes other values that hang on the lowest modes less sure. In S2 51% of the rms force at 600 K isn't harmonic, so its values at that temperature and above are rough. For F in S2 40% of the rms force isn't harmonic at 300 K, so that element's motion is rough from there. No separate long-range electric term is added to the phonons, so the splitting of longitudinal from transverse optical modes is missing at Γ and rough near it. Neutrons are strongly absorbed by natural B, and that absorption is left out.

## Powder patterns and thermal motion of polymorph S2

DFT here is VASP in r²SCAN+rVV10.

The phonons here are calculated in the learned interatomic potential that was used for the structure search.

A powder pattern is how a laboratory would recognise the phase. The lines' places follow from the cell by Bragg's law, λ = 2d sin θ, and their strengths from the structure factor F = Σ f·exp(−2π² g·U·g)·exp(2πi g·r), summed over the atoms. Here g is the reciprocal vector of length 1/d, r an atom's place, U its tensor of mean square displacements, and f its scattering strength. For X-rays f starts at the atomic number and falls with sin θ/λ, and for neutrons it's a fixed length, which doesn't grow with the atomic number. Both come from standard tables for neutral, natural atoms. The wavelength is set to λ = 1.5406 Å (copper Kα₁) throughout.

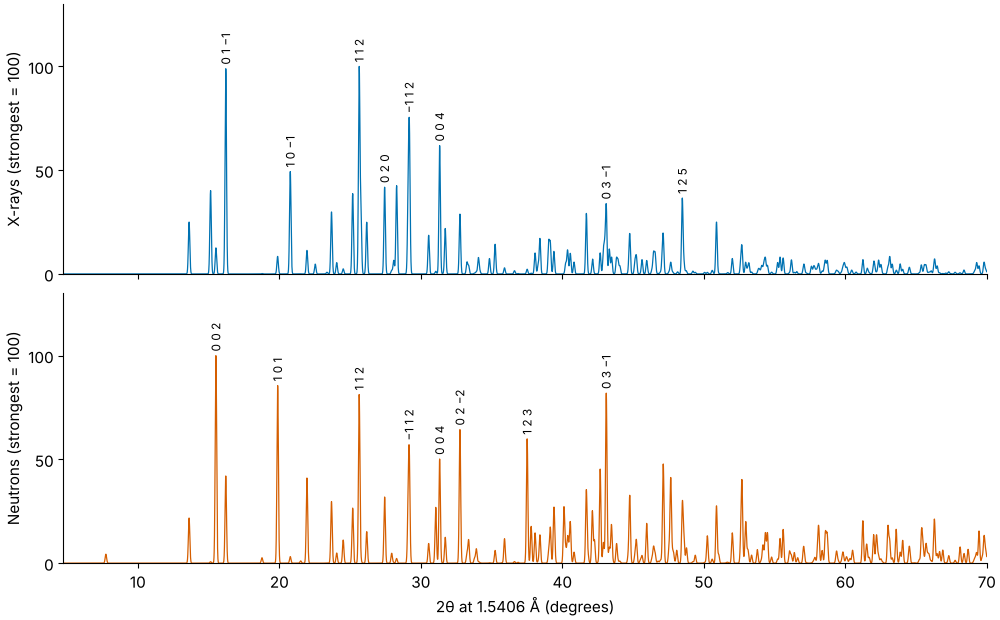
The calculated powder pattern of S2, for X-rays (top) and neutrons (bottom). Lines are given a full width of 0.12°, and some strong peaks are labelled, in the conventional cell of S2, by the reflection that adds the most at their top.

### Polymorph S2

DFT's static cell, in P-1, has a = 4.686, b = 6.453 and c = 11.453 Å, with α = 86.0°, β = 87.0° and γ = 84.4°. The thermal strain comes from the learned potential's phonons in twelve strained cells. To first order it is the elastic compliance times Σ E·γ/V, where E is a mode's energy with its zero-point part, γ its Grüneisen tensor and V the volume. At 300 K that gives 1.75%, 1.74% and 0.22% along a, b and c. The cell then has a = 4.766, b = 6.563 and c = 11.476 Å, with α = 85.0°, β = 85.9° and γ = 83.1°, which is 3.2% larger in volume. The fractional coordinates are left as DFT's.

#### Thermal motion

An atom of mass m has U = Σ E·e·e*/(m·ω²), averaged over the mesh's wave vectors and summed over the branches, where E is a mode's energy with its zero-point part and e the atom's part of its eigenvector. These come from the learned potential's harmonic phonons, on a mesh of 12×10×6. A finite mesh misses a little of the longest waves' motion. At 300 K the distinct sites have the following, in Å², with B = 8π²U for the mean.

| Element and Wyckoff letter | x | y | z | Least U | Middle | Greatest | Mean U | B |
| --- | --- | --- | --- | --- | --- | --- | --- | --- |
| B i | 0.0535 | 0.3313 | 0.3488 | 0.0131 | 0.0168 | 0.0287 | 0.0196 | 1.54 |
| B i | 0.3292 | 0.2011 | 0.1643 | 0.0121 | 0.0174 | 0.0281 | 0.0192 | 1.52 |
| O i | 0.1420 | 0.3525 | 0.2262 | 0.0122 | 0.0166 | 0.0336 | 0.0208 | 1.64 |
| F i | 0.9849 | 0.7739 | 0.2871 | 0.0180 | 0.0209 | 0.0279 | 0.0223 | 1.76 |
| F i | 0.5094 | 0.6819 | 0.1951 | 0.0179 | 0.0217 | 0.0253 | 0.0216 | 1.71 |
| F i | 0.7624 | 0.4228 | 0.3629 | 0.0164 | 0.0222 | 0.0293 | 0.0226 | 1.79 |
| F i | 0.1757 | 0.0534 | 0.1152 | 0.0169 | 0.0304 | 0.0451 | 0.0308 | 2.43 |
| F i | 0.5398 | 0.0943 | 0.2357 | 0.0165 | 0.0320 | 0.0344 | 0.0276 | 2.18 |
| F i | 0.2220 | 0.4429 | 0.4171 | 0.0180 | 0.0245 | 0.0520 | 0.0315 | 2.49 |
| F i | 0.0634 | 0.1267 | 0.3943 | 0.0136 | 0.0285 | 0.0753 | 0.0391 | 3.09 |
| F i | 0.4656 | 0.3138 | 0.0701 | 0.0164 | 0.0257 | 0.0554 | 0.0325 | 2.56 |
| Sn i | 0.5619 | 0.7701 | 0.3704 | 0.0151 | 0.0205 | 0.0307 | 0.0221 | 1.74 |
| Sn i | 0.1072 | 0.6625 | 0.1174 | 0.0132 | 0.0177 | 0.0252 | 0.0187 | 1.48 |

| T (K) | Mean U of B | Mean U of O | Mean U of F | Mean U of Sn |
| --- | --- | --- | --- | --- |
| 0 | 0.0035 | 0.0038 | 0.0051 | 0.0021 |
| 100 | 0.0077 | 0.0082 | 0.0109 | 0.0071 |
| 200 | 0.0135 | 0.0144 | 0.0195 | 0.0137 |
| 300 | 0.0194 | 0.0208 | 0.0285 | 0.0204 |
| 400 | 0.0253 | 0.0274 | 0.0376 | 0.0271 |
| 600 | 0.0374 | 0.0406 | 0.0560 | 0.0406 |
| 900 | 0.0556 | 0.0605 | 0.0838 | 0.0609 |

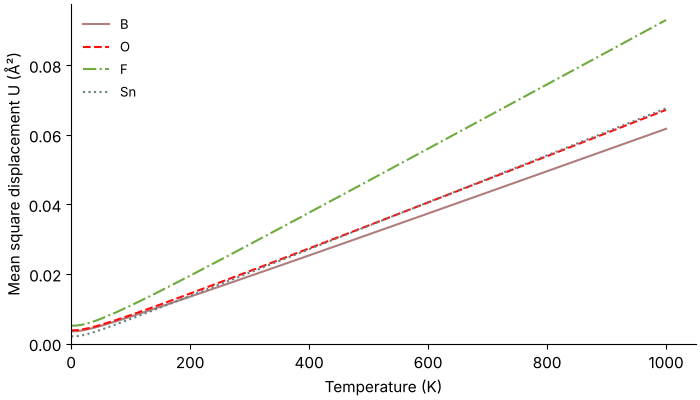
The harmonic mean square displacement along one direction in S2, averaged over directions and over each element's atoms. What remains at 0 K is zero-point motion.

#### The strongest X-ray line, worked through

For 0 1 −1, d = 5.4623 Å, so 2θ = 16.21° and sin θ/λ = 0.0915 per Å. Each element's sum is over its atoms in the calculated cell of 26, and holds their phases and thermal factors.

| Element | f (electrons) | Sum, real part | Imaginary part |
| --- | --- | --- | --- |
| B | 4.19 | 3.898 | 0.000 |
| O | 7.36 | 1.391 | 0.000 |
| F | 8.41 | 2.747 | 0.000 |
| Sn | 46.86 | −3.491 | 0.000 |

Adding f times each sum gives |F| = 113.9 electrons. The line's strength is |F|² times the number of equivalent reflections, 2, times the Lorentz and polarisation factor (1 + cos²2θ)/(sin²θ·cos θ) = 97.6. Neutrons have the same form without the factor 1 + cos²2θ.

#### Lines

From 2θ = 3.1° to 70°, 235 distinct reflections reach 1% of the strongest for X-rays or for neutrons. These are the 150 strongest. Reflections that overlap are listed apart.

| h k l | d (Å) | 2θ (°) | Equivalents | X-ray F (electrons) | X-ray strength (strongest = 100) | Neutron F (fm) | Neutron strength (strongest = 100) |
| --- | --- | --- | --- | --- | --- | --- | --- |
| 0 0 1 | 11.4114 | 7.74 | 2 | 1.1 | 0.0 | 3.5 | 4.3 |
| 0 1 0 | 6.4953 | 13.62 | 2 | 48.0 | 25.3 | 13.7 | 21.7 |
| 0 1 1 | 5.8471 | 15.14 | 2 | 67.7 | 40.6 | 2.7 | 0.7 |
| 0 0 2 | 5.7057 | 15.52 | 2 | 38.8 | 12.7 | 33.3 | 100.0 |
| 0 1 −1 | 5.4623 | 16.21 | 2 | 113.9 | 100.0 | 22.5 | 42.0 |
| 1 0 1 | 4.4620 | 19.88 | 2 | 35.5 | 6.4 | 39.1 | 84.7 |
| 1 0 −1 | 4.2726 | 20.77 | 2 | 103.8 | 49.9 | 7.9 | 3.2 |
| 1 1 0 | 4.0458 | 21.95 | 2 | 52.7 | 11.5 | 29.9 | 41.0 |
| 1 1 1 | 3.9417 | 22.54 | 2 | 35.0 | 4.8 | 1.1 | 0.0 |
| 1 0 2 | 3.7533 | 23.69 | 2 | 92.6 | 30.2 | 27.4 | 29.6 |
| 1 1 −1 | 3.6965 | 24.06 | 2 | 40.3 | 5.5 | 11.3 | 4.9 |
| 1 −1 0 | 3.6284 | 24.51 | 2 | 27.5 | 2.5 | 17.3 | 11.1 |
| 1 0 −2 | 3.5335 | 25.18 | 2 | 112.4 | 39.1 | 27.5 | 26.5 |
| 1 1 2 | 3.4712 | 25.64 | 2 | 182.1 | 98.8 | 48.8 | 80.8 |
| −1 1 1 | 3.4548 | 25.77 | 2 | 98.9 | 28.9 | 5.3 | 0.9 |
| 0 1 3 | 3.4017 | 26.18 | 2 | 93.9 | 25.2 | 21.6 | 15.2 |
| 0 2 0 | 3.2476 | 27.44 | 2 | 127.9 | 42.3 | 32.7 | 31.8 |
| 0 2 1 | 3.1907 | 27.94 | 2 | 26.3 | 1.7 | 12.9 | 4.8 |
| 0 1 −3 | 3.1748 | 28.08 | 2 | 51.7 | 6.6 | 3.3 | 0.3 |
| 1 1 −2 | 3.1524 | 28.29 | 2 | 133.3 | 43.0 | 9.0 | 2.3 |
| 1 −1 2 | 3.0658 | 29.10 | 2 | 119.3 | 32.4 | 30.1 | 24.1 |
| 0 2 −1 | 3.0606 | 29.15 | 2 | 48.9 | 5.4 | 3.7 | 0.4 |
| −1 1 2 | 3.0576 | 29.18 | 2 | 126.6 | 36.3 | 42.4 | 47.7 |
| 1 0 3 | 3.0556 | 29.20 | 2 | 110.1 | 27.4 | 3.8 | 0.4 |
| 0 2 2 | 2.9236 | 30.55 | 2 | 92.9 | 17.7 | 18.5 | 8.4 |
| 1 0 −3 | 2.8776 | 31.05 | 2 | 25.5 | 1.3 | 33.7 | 26.9 |
| 0 0 4 | 2.8529 | 31.33 | 2 | 179.3 | 62.5 | 46.5 | 50.1 |
| 1 2 1 | 2.8182 | 31.72 | 2 | 108.1 | 22.1 | 23.4 | 12.4 |
| 0 2 −2 | 2.7312 | 32.76 | 2 | 128.5 | 29.2 | 54.9 | 64.3 |
| 0 1 4 | 2.6915 | 33.26 | 2 | 57.3 | 5.6 | 14.9 | 4.6 |
| 1 2 −1 | 2.6823 | 33.38 | 2 | 47.9 | 3.9 | 23.1 | 11.0 |
| 1 1 −3 | 2.6404 | 33.92 | 2 | 24.7 | 1.0 | 18.5 | 6.8 |
| 1 −1 3 | 2.6294 | 34.07 | 2 | 69.6 | 7.9 | 5.8 | 0.7 |
| 0 2 3 | 2.5723 | 34.85 | 2 | 69.7 | 7.5 | 3.1 | 0.2 |
| 1 −2 0 | 2.5441 | 35.25 | 2 | 97.7 | 14.4 | 18.1 | 6.1 |
| −1 2 1 | 2.4985 | 35.91 | 2 | 45.4 | 3.0 | 25.6 | 11.8 |
| 1 2 3 | 2.3956 | 37.51 | 2 | 41.9 | 2.3 | 60.0 | 59.8 |
| 1 0 −4 | 2.3783 | 37.80 | 2 | 16.9 | 0.4 | 32.6 | 17.5 |
| 2 0 0 | 2.3617 | 38.07 | 2 | 89.6 | 10.2 | 30.0 | 14.6 |
| −1 2 2 | 2.3490 | 38.29 | 2 | 56.2 | 4.0 | 6.8 | 0.7 |
| 2 0 1 | 2.3413 | 38.42 | 2 | 117.3 | 17.2 | 29.2 | 13.6 |
| 2 1 0 | 2.3055 | 39.04 | 2 | 112.6 | 15.2 | 18.3 | 5.2 |
| 2 1 1 | 2.2995 | 39.14 | 2 | 59.9 | 4.3 | 12.8 | 2.5 |
| 1 −2 2 | 2.2990 | 39.15 | 2 | 92.9 | 10.3 | 30.6 | 14.4 |
| 2 0 −1 | 2.2850 | 39.40 | 2 | 96.5 | 11.0 | 38.2 | 22.2 |
| 0 0 5 | 2.2823 | 39.45 | 2 | 4.2 | 0.0 | 21.3 | 6.9 |
| 1 −1 4 | 2.2459 | 40.12 | 2 | 9.4 | 0.1 | 42.6 | 26.8 |
| −1 1 4 | 2.2394 | 40.24 | 2 | 67.0 | 5.0 | 21.5 | 6.8 |
| 0 2 4 | 2.2326 | 40.37 | 2 | 93.8 | 9.8 | 25.6 | 9.6 |
| 1 1 −4 | 2.2272 | 40.47 | 2 | 12.5 | 0.2 | 17.8 | 4.6 |
| 2 1 −1 | 2.2222 | 40.56 | 2 | 95.2 | 10.0 | 36.4 | 19.1 |
| 0 1 5 | 2.2085 | 40.83 | 2 | 72.8 | 5.8 | 18.5 | 4.9 |
| 0 3 0 | 2.1651 | 41.68 | 2 | 61.7 | 4.0 | 24.8 | 8.4 |
| 1 2 −3 | 2.1642 | 41.70 | 2 | 157.5 | 25.8 | 44.4 | 27.1 |
| 0 3 1 | 2.1586 | 41.81 | 2 | 6.8 | 0.0 | 17.2 | 4.1 |
| −1 2 3 | 2.1435 | 42.12 | 2 | 38.2 | 1.5 | 41.9 | 23.7 |
| 2 −1 0 | 2.1424 | 42.14 | 2 | 75.9 | 5.8 | 10.7 | 1.5 |
| 2 0 −2 | 2.1363 | 42.27 | 2 | 10.4 | 0.1 | 28.5 | 10.9 |
| 2 −1 1 | 2.1170 | 42.67 | 2 | 101.9 | 10.2 | 58.6 | 45.3 |
| 1 0 5 | 2.1062 | 42.90 | 2 | 104.1 | 10.6 | 27.6 | 10.0 |
| 0 1 −5 | 2.1019 | 43.00 | 2 | 110.1 | 11.8 | 1.0 | 0.0 |
| 0 3 −1 | 2.0970 | 43.10 | 2 | 184.2 | 32.7 | 77.9 | 78.7 |
| −2 1 1 | 2.0944 | 43.16 | 2 | 8.4 | 0.1 | 20.6 | 5.5 |
| 1 −2 3 | 2.0870 | 43.32 | 2 | 112.7 | 12.1 | 24.0 | 7.4 |
| 1 1 5 | 2.0805 | 43.46 | 2 | 17.0 | 0.3 | 27.5 | 9.6 |
| 0 3 2 | 2.0795 | 43.48 | 2 | 91.3 | 7.9 | 27.0 | 9.3 |
| 0 2 −4 | 2.0640 | 43.83 | 2 | 67.4 | 4.2 | 19.7 | 4.9 |
| 1 3 1 | 2.0635 | 43.84 | 2 | 2.0 | 0.0 | 18.7 | 4.4 |
| 1 3 0 | 2.0591 | 43.94 | 2 | 82.9 | 6.4 | 8.7 | 1.0 |
| 2 2 0 | 2.0229 | 44.77 | 2 | 143.8 | 18.3 | 51.2 | 31.8 |
| 1 0 −5 | 2.0073 | 45.13 | 2 | 81.5 | 5.8 | 17.5 | 3.7 |
| 1 3 2 | 2.0031 | 45.23 | 2 | 97.9 | 8.3 | 30.2 | 10.8 |
| −2 1 2 | 1.9865 | 45.63 | 2 | 90.7 | 7.0 | 17.5 | 3.6 |
| 0 3 −2 | 1.9732 | 45.96 | 2 | 84.3 | 5.9 | 39.6 | 18.2 |
| 2 0 −3 | 1.9534 | 46.45 | 2 | 110.1 | 9.9 | 25.9 | 7.6 |
| 0 3 3 | 1.9490 | 46.56 | 2 | 108.9 | 9.6 | 19.8 | 4.5 |
| −1 1 5 | 1.9293 | 47.06 | 2 | 98.9 | 7.7 | 15.0 | 2.5 |
| −1 2 4 | 1.9266 | 47.13 | 2 | 143.8 | 16.3 | 64.9 | 46.8 |
| 1 2 −4 | 1.9111 | 47.54 | 2 | 35.4 | 1.0 | 25.0 | 6.8 |
| 1 1 −5 | 1.9065 | 47.66 | 2 | 85.8 | 5.7 | 61.0 | 40.6 |
| 2 1 −3 | 1.8990 | 47.86 | 2 | 16.3 | 0.2 | 19.6 | 4.2 |
| 2 −1 3 | 1.8908 | 48.08 | 2 | 10.4 | 0.1 | 23.9 | 6.1 |
| −1 3 1 | 1.8765 | 48.47 | 2 | 111.1 | 9.1 | 10.6 | 1.2 |
| 1 2 5 | 1.8763 | 48.48 | 2 | 142.7 | 15.1 | 28.3 | 8.5 |
| 2 1 4 | 1.8756 | 48.50 | 2 | 103.4 | 7.9 | 39.0 | 16.1 |
| 1 −2 4 | 1.8721 | 48.59 | 2 | 82.0 | 4.9 | 32.6 | 11.2 |
| 0 1 6 | 1.8655 | 48.78 | 2 | 3.5 | 0.0 | 25.4 | 6.8 |
| 2 −2 0 | 1.8142 | 50.25 | 2 | 33.5 | 0.8 | 36.1 | 13.0 |
| 1 1 6 | 1.7929 | 50.89 | 2 | 131.6 | 11.5 | 39.0 | 14.8 |
| 2 −2 1 | 1.7925 | 50.90 | 2 | 142.2 | 13.4 | 36.2 | 12.8 |
| 0 1 −6 | 1.7876 | 51.05 | 2 | 17.9 | 0.2 | 20.4 | 4.0 |
| 1 3 4 | 1.7568 | 52.01 | 2 | 109.2 | 7.5 | 39.3 | 14.6 |
| 2 −1 4 | 1.7380 | 52.62 | 2 | 100.5 | 6.2 | 29.9 | 8.3 |
| 2 2 4 | 1.7356 | 52.70 | 2 | 139.1 | 11.8 | 63.1 | 36.7 |
| 1 0 −6 | 1.7279 | 52.95 | 2 | 91.0 | 5.0 | 20.1 | 3.7 |
| −2 2 2 | 1.7274 | 52.97 | 2 | 33.2 | 0.7 | 41.8 | 16.0 |
| 2 1 −4 | 1.7207 | 53.19 | 2 | 91.5 | 5.0 | 0.4 | 0.0 |
| 2 3 1 | 1.7031 | 53.78 | 2 | 19.9 | 0.2 | 27.0 | 6.5 |
| 1 2 −5 | 1.6916 | 54.18 | 2 | 47.9 | 1.3 | 30.6 | 8.3 |
| −2 1 4 | 1.6893 | 54.26 | 2 | 91.2 | 4.8 | 12.8 | 1.4 |
| 1 −1 6 | 1.6866 | 54.35 | 2 | 111.8 | 7.1 | 40.2 | 14.2 |
| −1 1 6 | 1.6825 | 54.50 | 2 | 84.9 | 4.1 | 40.7 | 14.5 |
| 1 −3 3 | 1.6622 | 55.22 | 2 | 91.2 | 4.6 | 1.7 | 0.0 |
| 1 1 −6 | 1.6575 | 55.39 | 2 | 122.5 | 8.2 | 37.4 | 11.9 |
| 2 3 −1 | 1.6515 | 55.61 | 2 | 119.9 | 7.8 | 43.8 | 16.2 |
| 2 −2 3 | 1.6394 | 56.05 | 2 | 32.1 | 0.5 | 25.7 | 5.5 |
| −2 2 3 | 1.6356 | 56.19 | 2 | 111.3 | 6.5 | 16.5 | 2.3 |
| 0 0 7 | 1.6302 | 56.40 | 2 | 38.3 | 0.8 | 24.8 | 5.1 |
| 2 3 3 | 1.6131 | 57.05 | 2 | 72.1 | 2.7 | 28.3 | 6.5 |
| 0 2 −6 | 1.5874 | 58.06 | 2 | 77.1 | 2.9 | 34.7 | 9.5 |
| 2 −1 5 | 1.5856 | 58.13 | 2 | 85.4 | 3.6 | 41.2 | 13.4 |
| 2 3 −2 | 1.5799 | 58.36 | 2 | 53.7 | 1.4 | 27.9 | 6.1 |
| 3 0 0 | 1.5744 | 58.58 | 2 | 69.8 | 2.3 | 29.3 | 6.7 |
| 3 1 1 | 1.5742 | 58.59 | 2 | 82.9 | 3.3 | 28.2 | 6.2 |
| 1 0 7 | 1.5710 | 58.72 | 2 | 115.3 | 6.4 | 39.0 | 11.8 |
| 2 1 −5 | 1.5550 | 59.39 | 2 | 54.9 | 1.4 | 26.1 | 5.2 |
| −1 2 6 | 1.5448 | 59.82 | 2 | 72.8 | 2.4 | 24.1 | 4.4 |
| 3 0 2 | 1.5422 | 59.93 | 2 | 93.2 | 4.0 | 4.0 | 0.1 |
| −2 2 4 | 1.5288 | 60.51 | 2 | 21.8 | 0.2 | 27.2 | 5.5 |
| 2 −3 0 | 1.5123 | 61.24 | 2 | 56.8 | 1.4 | 47.2 | 16.3 |
| 0 3 −5 | 1.5122 | 61.25 | 2 | 100.9 | 4.4 | 17.5 | 2.2 |
| 1 2 −6 | 1.5067 | 61.49 | 2 | 6.2 | 0.0 | 31.0 | 7.0 |
| 3 1 3 | 1.4956 | 62.00 | 2 | 93.9 | 3.7 | 43.1 | 13.3 |
| 3 −1 0 | 1.4917 | 62.18 | 2 | 37.7 | 0.6 | 32.5 | 7.6 |
| 2 3 −3 | 1.4907 | 62.23 | 2 | 19.8 | 0.2 | 30.7 | 6.7 |
| −1 3 5 | 1.4877 | 62.37 | 2 | 97.8 | 4.0 | 12.1 | 1.0 |
| 1 −4 0 | 1.4845 | 62.52 | 2 | 99.7 | 4.1 | 14.8 | 1.5 |
| 1 3 6 | 1.4740 | 63.01 | 2 | 87.9 | 3.2 | 50.0 | 17.5 |
| −3 1 1 | 1.4716 | 63.13 | 2 | 112.5 | 5.2 | 37.0 | 9.6 |
| −2 3 2 | 1.4677 | 63.32 | 2 | 108.4 | 4.8 | 19.2 | 2.6 |
| 1 −4 1 | 1.4622 | 63.58 | 2 | 3.5 | 0.0 | 29.1 | 5.9 |
| 0 4 4 | 1.4618 | 63.60 | 2 | 31.7 | 0.4 | 36.4 | 9.1 |
| 2 −3 2 | 1.4561 | 63.88 | 2 | 109.5 | 4.8 | 27.0 | 5.0 |
| 1 4 4 | 1.4525 | 64.05 | 2 | 69.6 | 1.9 | 40.0 | 10.9 |
| 2 2 −5 | 1.4427 | 64.54 | 2 | 76.5 | 2.3 | 28.7 | 5.6 |
| 0 0 8 | 1.4264 | 65.37 | 2 | 105.3 | 4.2 | 23.5 | 3.7 |
| 3 1 4 | 1.4259 | 65.40 | 2 | 24.9 | 0.2 | 43.1 | 12.3 |
| 3 0 −3 | 1.4242 | 65.49 | 2 | 26.9 | 0.3 | 31.2 | 6.4 |
| 2 −2 5 | 1.4222 | 65.59 | 2 | 104.6 | 4.1 | 14.6 | 1.4 |
| 1 4 −3 | 1.4201 | 65.70 | 2 | 103.8 | 4.0 | 36.4 | 8.7 |
| 2 4 2 | 1.4091 | 66.28 | 2 | 106.5 | 4.2 | 46.5 | 14.1 |
| −1 4 3 | 1.4084 | 66.31 | 2 | 20.9 | 0.2 | 26.9 | 4.7 |
| 3 −1 3 | 1.4080 | 66.34 | 2 | 109.3 | 4.4 | 27.9 | 5.0 |
| 3 2 −2 | 1.4051 | 66.49 | 2 | 103.3 | 3.9 | 26.3 | 4.5 |
| −2 1 6 | 1.4019 | 66.66 | 2 | 40.1 | 0.6 | 29.5 | 5.6 |
| 2 −3 3 | 1.3977 | 66.89 | 2 | 24.8 | 0.2 | 31.3 | 6.3 |
| 0 4 5 | 1.3755 | 68.12 | 2 | 20.1 | 0.1 | 33.1 | 6.9 |
| 0 4 −4 | 1.3656 | 68.68 | 2 | 6.2 | 0.0 | 32.8 | 6.7 |
| 1 2 −7 | 1.3523 | 69.45 | 2 | 107.9 | 3.9 | 50.3 | 15.4 |
| −1 4 4 | 1.3464 | 69.80 | 2 | 114.2 | 4.3 | 39.0 | 9.2 |

### Limits

As a test, six supercells were drawn from the harmonic phonons' own distribution of displacements, with zero-point motion. This is the rms force that the harmonic constants miss in them, as a share of the whole, at the first of 100, 300 and 600 K where it passes 40%. The test's supercell is smaller than the phonons', and has harmonic constants of its own. A large share need not shift an element's mean frequency much.

| T (K) | All atoms of S2 | B | O | F | Sn |
| --- | --- | --- | --- | --- | --- |
| 300 | 34% | 26% | 29% | 40% | 35% |
| 600 | 51% | 35% | 40% | 58% | 65% |

Texture, absorption, anomalous scattering and diffuse scattering are left out. Neutrons are strongly absorbed by natural B, and that absorption is left out. With the force constants interpolated between the supercell's own wave vectors, S2 has imaginary modes down to 0.36i THz, which are left out of any sum that meets them. At q = (−1/10, 0, −1/10) in the conventional cell's reciprocal axes, interpolation gives 0.36i THz, and a supercell that holds that wave vector gives 0.28 THz. So that mode is an artefact of the interpolation. False softness tends to overstate the atoms' thermal motion, and makes other values that hang on the lowest modes less sure. In S2 51% of the rms force at 600 K isn't harmonic, so its values at that temperature and above are rough. For F in S2 40% of the rms force isn't harmonic at 300 K, so that element's motion is rough from there. No separate long-range electric term is added to the phonons, so the splitting of longitudinal from transverse optical modes is missing at Γ and rough near it.

## Local structure and the atoms' vibrations of polymorph S2

The phonons here are calculated in the learned interatomic potential that was used for the structure search.

Total scattering and X-ray absorption fine structure see distances between atoms, blurred by vibration. Neighbours tend to move together, so the blur is less than their separate motions would give. For two atoms joined by the unit vector d, the mean square relative displacement is σ² = d·U₁·d + d·U₂·d − 2⟨(d·u₁)(d·u₂)⟩, where U is an atom's own mean square displacement and the last term is summed over all the phonons with their phases.

### Polymorph S2

The phonons are the learned potential's, from a supercell of 2782 atoms and a mesh of 12×10×6 wave vectors. Distances are those of its static structure, with no thermal expansion.

#### Near contacts

Each row is a set of contacts that symmetry makes equal, in the first shell of its two elements. Two elements are listed if their shortest distance is within 1.25 times the larger of their nearest-neighbour distances. A shell ends at the widest gap in their distances that begins within 1.35 times the shortest. σ² is in Å². The last column is the share of the two atoms' separate motion at 300 K that their moving together removes.

| Pair | Length (Å) | In the primitive cell | σ² at 20 K | σ² at 100 K | σ² at 200 K | σ² at 300 K | σ² at 450 K | σ² at 600 K | Correlation |
| --- | --- | --- | --- | --- | --- | --- | --- | --- | --- |
| B–O | 1.450 | 2 | 0.0026 | 0.0026 | 0.0027 | 0.0028 | 0.0031 | 0.0034 | 92% |
| B–O | 1.451 | 2 | 0.0026 | 0.0026 | 0.0027 | 0.0028 | 0.0030 | 0.0034 | 91% |
| B–F | 1.377 | 2 | 0.0023 | 0.0023 | 0.0023 | 0.0023 | 0.0025 | 0.0028 | 93% |
| B–F | 1.398 | 2 | 0.0025 | 0.0025 | 0.0025 | 0.0026 | 0.0029 | 0.0032 | 94% |
| B–F | 1.403 | 2 | 0.0025 | 0.0025 | 0.0026 | 0.0028 | 0.0031 | 0.0035 | 94% |
| B–F | 1.405 | 2 | 0.0025 | 0.0026 | 0.0026 | 0.0027 | 0.0030 | 0.0034 | 95% |
| B–F | 1.411 | 2 | 0.0025 | 0.0026 | 0.0026 | 0.0027 | 0.0030 | 0.0034 | 92% |
| B–F | 1.431 | 2 | 0.0028 | 0.0028 | 0.0029 | 0.0030 | 0.0034 | 0.0040 | 91% |
| Sn–O | 2.234 | 2 | 0.0030 | 0.0035 | 0.0047 | 0.0063 | 0.0087 | 0.0113 | 78% |
| Sn–F | 2.119 | 2 | 0.0029 | 0.0032 | 0.0039 | 0.0050 | 0.0069 | 0.0088 | 88% |
| Sn–F | 2.121 | 2 | 0.0029 | 0.0031 | 0.0037 | 0.0047 | 0.0064 | 0.0083 | 87% |
| Sn–F | 2.128 | 2 | 0.0030 | 0.0032 | 0.0039 | 0.0049 | 0.0067 | 0.0086 | 88% |
| Sn–F | 2.131 | 2 | 0.0030 | 0.0032 | 0.0040 | 0.0051 | 0.0070 | 0.0090 | 89% |

Where a shell is narrow, a measurement sees its thermal σ² and the static variance of its lengths added together. By kind, and split at any gap of over 0.2 Å, these are:

| Pair | Contacts in the primitive cell | Mean length (Å) | Static variance (Å²) | Thermal σ² at 20 K (Å²) | At 300 K | Range of lengths (Å) | Range of σ² at 300 K |
| --- | --- | --- | --- | --- | --- | --- | --- |
| B–O | 4 | 1.450 | 0.0000 | 0.0026 | 0.0028 | 1.450 to 1.451 | 0.0028 to 0.0028 |
| B–F | 12 | 1.404 | 0.0003 | 0.0025 | 0.0027 | 1.377 to 1.431 | 0.0023 to 0.0030 |
| Sn–O | 2 | 2.234 | 0.0000 | 0.0030 | 0.0063 | 2.234 to 2.234 | 0.0063 to 0.0063 |
| Sn–F | 8 | 2.125 | 0.0000 | 0.0030 | 0.0049 | 2.119 to 2.131 | 0.0047 to 0.0051 |

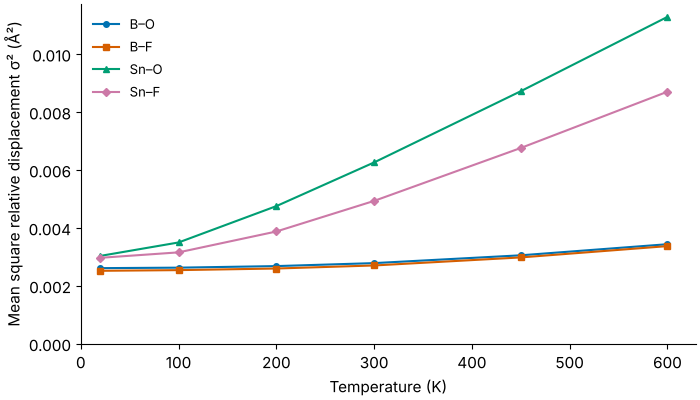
The mean σ² of each kind of near contact in S2. A stiff bond has a small value that rises slowly.

#### Pair distribution

Every pair within 13.5 Å adds a Gaussian of variance σ² at its distance. With ρᵢⱼ(r) the pairs of two elements per Å and per atom, each counted from both of its atoms, ρ the atoms per Å³ and w an element's weight, G(r) = Σ wᵢ·wⱼ·ρᵢⱼ(r)/(⟨w⟩²·r) − 4πr·ρ. Here ρ = 1/13.722. For X-rays w is taken as the atomic number, and for neutrons it is the natural element's scattering length in pymatgen's table. At 300 K, in 1/Å²:

| r (Å) | X-rays | neutrons |
| --- | --- | --- |
| 1.20 | −1.10 | −1.10 |
| 1.30 | −1.01 | −0.42 |
| 1.40 | −0.07 | 4.18 |
| 1.50 | −0.98 | 0.46 |
| 1.60 | −1.46 | −1.43 |
| 1.70 | −1.56 | −1.56 |
| 1.80 | −1.65 | −1.65 |
| 1.90 | −1.72 | −1.73 |
| 2.00 | −1.05 | −1.43 |
| 2.10 | 1.64 | −0.03 |
| 2.20 | 1.36 | 1.00 |
| 2.30 | 0.66 | 2.77 |
| 2.40 | −0.48 | 0.55 |
| 2.50 | −0.95 | −0.74 |
| 2.60 | −0.61 | −0.03 |
| 2.70 | −0.33 | 0.56 |
| 2.80 | −0.28 | 0.80 |
| 2.90 | −0.37 | 0.47 |
| 3.00 | −0.56 | −0.21 |
| 3.10 | −0.99 | −0.83 |
| 3.20 | −1.32 | −1.01 |
| 3.30 | −1.33 | −0.78 |
| 3.40 | −1.18 | −0.59 |
| 3.50 | −0.87 | −0.40 |
| 3.60 | −0.44 | −0.15 |
| 3.70 | 1.12 | −0.16 |
| 3.80 | 3.53 | −0.19 |
| 3.90 | 2.50 | −0.26 |
| 4.00 | 0.22 | −0.29 |
| 4.10 | −0.57 | −0.06 |
| 4.20 | −0.72 | 0.21 |
| 4.30 | −0.52 | 0.22 |
| 4.40 | 0.16 | 0.22 |
| 4.50 | 1.09 | 0.44 |
| 4.60 | 1.78 | 0.72 |
| 4.70 | 2.21 | 0.90 |
| 4.80 | 2.11 | 0.84 |
| 4.90 | 1.23 | 0.43 |
| 5.00 | 0.05 | −0.09 |
| 5.10 | −0.93 | −0.42 |
| 5.20 | −1.52 | −0.52 |
| 5.30 | −1.75 | −0.45 |
| 5.40 | −1.75 | −0.32 |
| 5.50 | −1.67 | −0.22 |
| 5.60 | −1.56 | −0.16 |
| 5.70 | −1.45 | −0.22 |
| 5.80 | −1.32 | −0.36 |
| 5.90 | −1.22 | −0.49 |
| 6.00 | −1.20 | −0.54 |
| 6.10 | −1.14 | −0.46 |
| 6.20 | −0.66 | −0.22 |
| 6.30 | 0.49 | 0.17 |
| 6.40 | 1.88 | 0.62 |
| 6.50 | 2.53 | 0.89 |
| 6.60 | 2.06 | 0.83 |
| 6.70 | 1.03 | 0.54 |
| 6.80 | 0.16 | 0.21 |
| 6.90 | −0.22 | −0.02 |
| 7.00 | −0.12 | −0.09 |
| 7.10 | 0.21 | −0.02 |
| 7.20 | 0.50 | 0.07 |
| 7.30 | 0.69 | 0.17 |
| 7.40 | 1.01 | 0.32 |
| 7.50 | 1.47 | 0.50 |
| 7.60 | 1.64 | 0.51 |
| 7.70 | 1.19 | 0.24 |
| 7.80 | 0.34 | −0.15 |
| 7.90 | −0.46 | −0.46 |
| 8.00 | −1.00 | −0.62 |

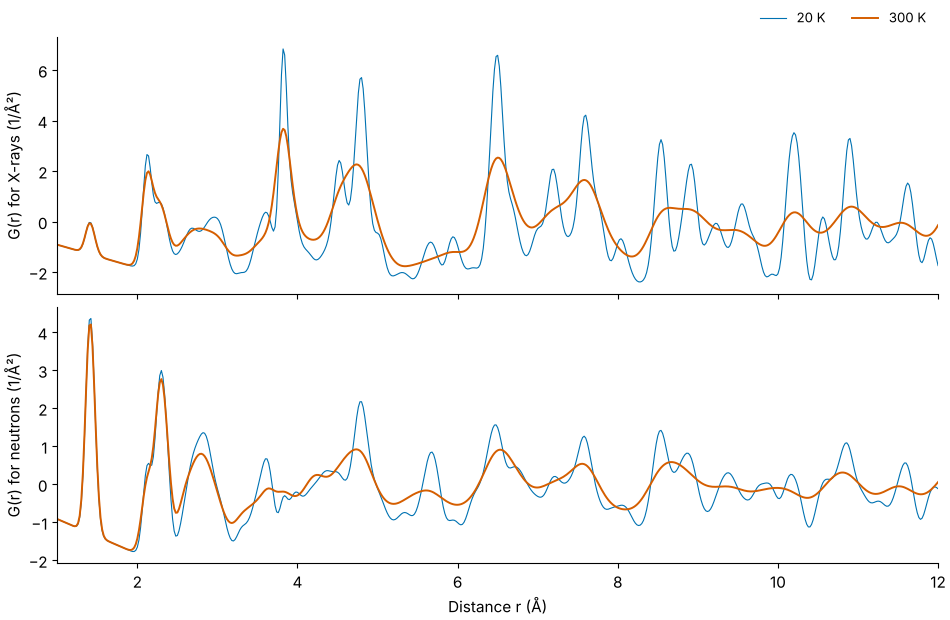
The reduced pair distribution function of S2 at 20 and 300 K, weighted for X-rays and for neutrons. The peaks' widths come from harmonic vibration alone, with no instrument's blur.

#### Kinetic energies and isotopes

An atom's kinetic energy K is half of its share of every mode's energy, and its mean force constant is its mass times its mean square angular frequency. K exceeds the classical 3kT/2 by an amount that, when hot, goes as the force constant over the mass, so among one element's sites the stiffest draws the heavy isotopes most. Modes too soft to count elsewhere are given their classical energy here. For a nominal isotope one unit heavier than the element's mean mass m, whether or not it has one, ln β = (K/kT − 3/2)/(m + 1), to first order in the mass. For the first site below at 300 K that is (89.166/25.852 − 1.5)/(10.81 + 1) = 165.04×10⁻³. Between two phases at equilibrium the difference of their 1000 ln β is the vibrational part of the fractionation, per thousand. In the heaviest elements the nucleus's size matters more.

| Element | Atoms | Nearest neighbour (Å) | K at 20 K (meV) | K at 300 K | K at 600 K | Force constant (N/m) | 1000 ln β at 300 K | At 600 K |
| --- | --- | --- | --- | --- | --- | --- | --- | --- |
| B | 2 | 1.377 | 84.242 | 89.166 | 108.712 | 589 | 165.04 | 51.02 |
| B | 2 | 1.398 | 84.209 | 89.163 | 108.668 | 587 | 165.03 | 50.95 |
| O | 2 | 1.450 | 55.174 | 65.889 | 93.460 | 433 | 61.69 | 18.10 |
| F | 2 | 2.119 | 26.383 | 45.302 | 80.940 | 103 | 12.62 | 3.27 |
| F | 2 | 2.121 | 25.546 | 45.025 | 80.798 | 99 | 12.08 | 3.14 |
| F | 2 | 1.431 | 33.492 | 50.678 | 84.114 | 206 | 23.02 | 6.34 |
| F | 2 | 1.398 | 31.901 | 50.776 | 84.311 | 214 | 23.21 | 6.53 |
| F | 2 | 1.403 | 32.534 | 50.830 | 84.310 | 214 | 23.31 | 6.53 |
| F | 2 | 1.405 | 32.537 | 50.906 | 84.353 | 215 | 23.46 | 6.57 |
| F | 2 | 1.377 | 32.756 | 51.659 | 84.944 | 237 | 24.91 | 7.15 |
| F | 2 | 1.411 | 32.007 | 50.714 | 84.251 | 212 | 23.09 | 6.48 |
| Sn | 2 | 2.119 | 10.159 | 40.170 | 78.274 | 137 | 0.45 | 0.12 |
| Sn | 2 | 2.121 | 11.261 | 40.386 | 78.386 | 158 | 0.52 | 0.13 |

### Limits

As a test, six supercells were drawn from the harmonic phonons' own distribution of displacements, with zero-point motion. This is the rms force that the harmonic constants miss in them, as a share of the whole, at the first of 100, 300 and 600 K where it passes 40%. The test's supercell is smaller than the phonons', and has harmonic constants of its own. A large share need not shift an element's mean frequency much.

| T (K) | All atoms of S2 | B | O | F | Sn |
| --- | --- | --- | --- | --- | --- |
| 300 | 34% | 26% | 29% | 40% | 35% |
| 600 | 51% | 35% | 40% | 58% | 65% |

The motion is harmonic, so the peaks are symmetric. These values have no error bar of their own. With the force constants interpolated between the supercell's own wave vectors, S2 has imaginary modes down to 0.36i THz, which are left out of any sum that meets them. At q = (−1/10, 0, −1/10) in the conventional cell's reciprocal axes, interpolation gives 0.36i THz, and a supercell that holds that wave vector gives 0.28 THz. So that mode is an artefact of the interpolation. False softness tends to overstate the atoms' thermal motion, and makes other values that hang on the lowest modes less sure. In S2 51% of the rms force at 600 K isn't harmonic, so its values at that temperature and above are rough. For F in S2 40% of the rms force isn't harmonic at 300 K, so that element's motion is rough from there. No separate long-range electric term is added to the phonons, so the splitting of longitudinal from transverse optical modes is missing at Γ and rough near it. Neutrons are strongly absorbed by natural B, and that absorption is left out.
